# Simulated properties of KTlV6Ag2Au2O18, polymorph F3-1

The nominal charges in KTlV6Ag2Au2O18 are K +1, Tl +1, V +5, Ag +1, Au +1 and O -2. A structure search gave the polymorphs and their orderings their names. “The learned potential” is the interatomic potential of that search. Our DFT code, like VASP, is a plane-wave DFT code. These logs supplement a report on the compound, whose other calculations supply the inputs that aren't derived here.

F3-1, an ordered state, as relaxed in r²SCAN+rVV10 with no U, in fractional coordinates:
P1; a 8.437, b 9.884, c 10.643, α 111.3, β 99.9, γ 93.7
K 0.996 0.503 0.491
K 0.001 0.503 0.836
Tl 0.842 0.083 0.684
Tl 0.829 0.077 0.308
V 0.570 0.344 0.538
V 0.238 0.274 0.632
V 0.425 0.616 0.773
V 0.733 0.706 0.683
V 0.559 0.346 0.868
V 0.245 0.269 0.967
V 0.432 0.628 0.113
V 0.728 0.714 0.014
V 0.563 0.344 0.202
V 0.245 0.271 0.299
V 0.436 0.614 0.443
V 0.735 0.702 0.345
Ag 0.413 0.961 0.046
Ag 0.419 0.960 0.719
Ag 0.416 0.963 0.395
Ag 0.896 0.357 0.097
Au 0.095 0.629 0.218
Au 0.098 0.906 0.812
Au 0.102 0.912 0.140
Au 0.102 0.908 0.476
O 0.681 0.656 0.825
O 0.243 0.515 0.708
O 0.604 0.172 0.487
O 0.942 0.723 0.724
O 0.302 0.302 0.484
O 0.043 0.270 0.600
O 0.497 0.374 0.703
O 0.751 0.442 0.601
O 0.498 0.592 0.609
O 0.264 0.088 0.581
O 0.687 0.871 0.726
O 0.392 0.788 0.822
O 0.688 0.662 0.157
O 0.235 0.543 0.075
O 0.595 0.175 0.814
O 0.935 0.737 0.040
O 0.294 0.313 0.822
O 0.048 0.275 0.944
O 0.490 0.375 0.036
O 0.743 0.445 0.932
O 0.480 0.598 0.944
O 0.265 0.085 0.903
O 0.680 0.879 0.065
O 0.414 0.802 0.172
O 0.703 0.653 0.491
O 0.254 0.513 0.384
O 0.599 0.174 0.150
O 0.954 0.716 0.363
O 0.306 0.304 0.153
O 0.048 0.268 0.266
O 0.508 0.373 0.371
O 0.751 0.443 0.255
O 0.503 0.597 0.279
O 0.273 0.086 0.242
O 0.702 0.871 0.404
O 0.402 0.786 0.496
K has 9 or 10 O at 2.64–3.19 Å; Tl has 6 O at 2.61–3.13 Å; V has 4 or 5 O at 1.62–2.18 Å (uncounted ones from 2.20); Ag has 4 or 6 O at 2.20–2.63 Å; Au has 2 O at 1.98–2.09 Å.
By those neighbours, the K polyhedra share faces with one another and form isolated groups; the Tl polyhedra share faces with one another and form isolated groups; the V polyhedra share corners and edges with one another and form chains; the Ag polyhedra share edges with one another and form isolated groups and chains; the Au polyhedra share corners with one another and form isolated groups. All the bonds between cations and anions together form a three-dimensional network.

A calculation below may use another cell or other axes, or relax the structure again.

## Charges and bonding of KTlV6Ag2Au2O18 in polymorph F3-1

It is one ordered structure, in space group P1.

Bader's analysis divides space at the surfaces across which the electron density has no gradient, so that each nucleus has a basin. The basins were found in the density of all electrons, rebuilt from the projector-augmented waves, with the weights of Yu and Trinkle in critic2. The smooth valence density was then added up in them, since a grid can't resolve the cusps at the nuclei.

The cell has 60 atoms, and these vectors in Å, which fix the axes x, y and z and all fractional coordinates: a₁ = (8.4370, 0.0339, 0.0080); a₂ = (-0.6792, 9.8604, 0.0417); a₃ = (-1.8217, -4.0388, 9.6769). The density is that of r²SCAN+rVV10 in VASP at 600 eV, on a 2×2×2 mesh of k-points, and is tabulated on a grid of 128×144×160 points.

```
       N       E                     dE             d eps       ncg     rms          rms(c)
DAV:   1    -0.911874570065E+03   -0.91187E+03   -0.13738E+01  9648   0.259E+01    0.108E+01
DAV:   2    -0.912268756037E+03   -0.39419E+00   -0.43487E+00 10176   0.284E+01    0.107E+01
DAV:   3    -0.911270098768E+03    0.99866E+00   -0.15116E+00 10184   0.196E+01    0.432E+00
DAV:   4    -0.911299302662E+03   -0.29204E-01   -0.36071E-01 10208   0.554E+00    0.153E+00
DAV:   5    -0.911280908418E+03    0.18394E-01   -0.12984E-01 10200   0.455E+00    0.787E-01
DAV:   6    -0.911277820479E+03    0.30879E-02   -0.28297E-02 10392   0.167E+00    0.441E-01
DAV:   7    -0.911278356300E+03   -0.53582E-03   -0.93180E-03 10688   0.729E-01    0.241E-01
DAV:   8    -0.911278503885E+03   -0.14759E-03   -0.31905E-03  9824   0.627E-01    0.153E-01
DAV:   9    -0.911278408233E+03    0.95653E-04   -0.90178E-04  9072   0.319E-01    0.733E-02
DAV:  10    -0.911278442799E+03   -0.34567E-04   -0.35820E-04  8336   0.138E-01    0.249E-02
DAV:  11    -0.911278444951E+03   -0.21511E-05   -0.10246E-04  5528   0.108E-01
   1 F= -.91127844E+03 E0= -.91127844E+03  d E =-.177031E-62
```

This is critic2's table, with the atoms in order of atomic number. Volumes are in bohr³, each of 0.14818 Å³. The last column has the valence electrons in each basin, and the columns cp, ncp and mult, which label the sites, aren't used. Nor are Pop and Lap, the sums of the whole density and its Laplacian, which the cusps spoil.

```
* Integrated atomic properties
# Integrable properties 1 to 4
# Id   cp   ncp   Name  Z   mult     Volume            Pop             Lap          electrons
  1    1    1      O    8   --   7.79811201E+01  9.10242753E+00 -9.50057890E-02  7.11111734E+00
  2    2    2      O    8   --   9.49636705E+01  9.04907162E+00 -5.50484659E-01  6.97460999E+00
  3    3    3      O    8   --   9.90492362E+01  8.93393478E+00 -3.34994901E-02  6.92519756E+00
  4    4    4      O    8   --   9.44535683E+01  8.94269255E+00 -9.71629414E-01  6.95215471E+00
  5    5    5      O    8   --   8.01004803E+01  9.06581459E+00  4.44067810E-01  7.10723491E+00
  6    6    6      O    8   --   1.01977395E+02  8.87730271E+00  4.28462018E-01  6.87688192E+00
  7    7    7      O    8   --   7.59835663E+01  9.15069116E+00 -2.60011443E+00  7.16832802E+00
  8    8    8      O    8   --   9.80325239E+01  8.94196977E+00 -1.69544554E+00  6.93935089E+00
  9    9    9      O    8   --   7.24533420E+01  9.13821990E+00 -6.39136147E-01  7.15581334E+00
  10   10   10     O    8   --   8.17024942E+01  8.96420462E+00  1.80878274E-01  6.95075485E+00
  11   11   11     O    8   --   1.03575173E+02  8.85035979E+00 -3.46895470E-01  6.84560374E+00
  12   12   12     O    8   --   9.03524130E+01  8.87511522E+00 -6.59058260E-01  6.89809623E+00
  13   13   13     O    8   --   7.75876045E+01  9.12755967E+00  1.40734442E+00  7.11135939E+00
  14   14   14     O    8   --   8.56559118E+01  9.08250940E+00  1.05902537E-01  6.96408128E+00
  15   15   15     O    8   --   1.05064269E+02  8.96310918E+00 -3.26153745E-01  6.90854437E+00
  16   16   16     O    8   --   8.67960161E+01  8.91077042E+00 -9.31107842E-01  6.93219823E+00
  17   17   17     O    8   --   8.14256537E+01  9.09395188E+00 -5.62427433E-01  7.12283417E+00
  18   18   18     O    8   --   9.92999199E+01  8.91232875E+00  4.10817081E-02  6.91911338E+00
  19   19   19     O    8   --   7.55476888E+01  9.17460792E+00 -2.01090892E+00  7.17494094E+00
  20   20   20     O    8   --   9.01704577E+01  9.10695550E+00 -4.87849277E-01  6.95433581E+00
  21   21   21     O    8   --   7.69884936E+01  9.15743790E+00  1.14664503E+00  7.15602164E+00
  22   22   22     O    8   --   8.15245149E+01  8.92294183E+00  1.02219916E-01  6.93929723E+00
  23   23   23     O    8   --   1.03832947E+02  8.82829072E+00 -1.24130351E+00  6.84832141E+00
  24   24   24     O    8   --   8.42902234E+01  8.85516935E+00  1.51659622E+00  6.87208109E+00
  25   25   25     O    8   --   8.05552206E+01  9.12753388E+00 -3.71804254E+00  7.12059172E+00
  26   26   26     O    8   --   8.58358327E+01  8.91517168E+00  4.98000327E-02  6.94702178E+00
  27   27   27     O    8   --   1.05190113E+02  8.90033376E+00 -2.66043204E-01  6.88379676E+00
  28   28   28     O    8   --   8.17200433E+01  9.10240343E+00 -5.19114709E-01  6.97603315E+00
  29   29   29     O    8   --   7.85037661E+01  9.09731327E+00 -2.74965101E+00  7.10773819E+00
  30   30   30     O    8   --   1.00028774E+02  8.87222773E+00  1.10097272E-01  6.89230772E+00
  31   31   31     O    8   --   7.75202196E+01  9.15532623E+00 -6.59866243E-01  7.17008242E+00
  32   32   32     O    8   --   8.65774371E+01  9.05919020E+00 -7.82935641E-01  6.98517605E+00
  33   33   33     O    8   --   7.11988442E+01  9.13470935E+00 -1.91097311E+00  7.15694254E+00
  34   34   34     O    8   --   8.16348389E+01  8.93121968E+00  4.79407518E-01  6.94838370E+00
  35   35   35     O    8   --   9.17768951E+01  8.82668382E+00 -1.28294663E+00  6.84721455E+00
  36   36   36     O    8   --   8.72698982E+01  8.88009304E+00  3.87546217E-01  6.90786496E+00
  37   37   37     K    19  --   1.21922458E+02  1.74577000E+01  1.99237477E+00  8.12439688E+00
  38   38   38     K    19  --   1.21567257E+02  1.77638411E+01  3.72078715E-01  8.12391837E+00
  39   39   39     V    23  --   4.64087571E+01  2.03456551E+01  1.24800975E+00  1.07518485E+01
  40   40   40     V    23  --   4.54414979E+01  1.98642841E+01  7.85364774E-01  1.07288997E+01
  41   41   41     V    23  --   4.52630752E+01  1.98960959E+01  4.64331321E-01  1.07453081E+01
  42   42   42     V    23  --   4.56443083E+01  2.00496984E+01  8.16471192E-01  1.07389191E+01
  43   43   43     V    23  --   4.61842357E+01  2.08031813E+01  3.41468576E+00  1.07632084E+01
  44   44   44     V    23  --   4.66079758E+01  1.99723520E+01 -7.57758636E-02  1.07404003E+01
  45   45   45     V    23  --   4.54746881E+01  2.01522083E+01  2.49490319E-01  1.07483115E+01
  46   46   46     V    23  --   4.61473315E+01  2.20362965E+01  2.85209966E+00  1.07522112E+01
  47   47   47     V    23  --   4.58481686E+01  2.02432037E+01  1.70460197E+00  1.07557423E+01
  48   48   48     V    23  --   4.55354365E+01  2.11494644E+01  1.05993790E+00  1.07290649E+01
  49   49   49     V    23  --   4.51520763E+01  2.02099453E+01  7.71062962E-01  1.07609039E+01
  50   50   50     V    23  --   4.52503608E+01  2.24771795E+01 -1.45226255E-01  1.07234216E+01
  51   51   51     Ag   47  --   1.17744607E+02  4.45738755E+01 -3.48212805E-01  1.81886023E+01
  52   52   52     Ag   47  --   1.18569960E+02  4.47159320E+01  8.16660947E-01  1.81860085E+01
  53   53   53     Ag   47  --   1.17129469E+02  4.48627205E+01  7.73337051E-01  1.82001582E+01
  54   54   54     Ag   47  --   1.35626814E+02  4.44969822E+01 -3.47751039E-01  1.82331245E+01
  55   55   55     Au   79  --   1.38518924E+02  7.66488722E+01  2.92712510E+00  1.84198267E+01
  56   56   56     Au   79  --   1.77216384E+02  7.24581328E+01 -4.38092763E+00  1.84981103E+01
  57   57   57     Au   79  --   1.70206464E+02  7.67379728E+01 -9.00395482E+00  1.85083765E+01
  58   58   58     Au   79  --   1.60833637E+02  7.91619748E+01  9.78886597E+00  1.85332852E+01
  59   59   59     Tl   81  --   1.85033429E+02  7.62834006E+01  1.09837927E+01  1.41489175E+01
  60   60   60     Tl   81  --   1.84937582E+02  8.19191672E+01 -8.07789842E+00  1.41456110E+01
------------------------------------------------------------------------------------------------
  Sum                            5.44488546E+03  1.24830978E+03  3.81028542E-12  5.72000001E+02
```

critic2 took 7.5 s, reading the grids included, with 16 threads (AMD EPYC).

The basins hold 572.000 of the cell's 572 valence electrons, and fill 806.85 of its 806.85 Å³. An atom's charge is the valence count that the calculation gives it, less the electrons N in its basin. Its radius is that of a sphere of the basin's volume.

| Site | Atoms | Fractional position | Valence | N | Charge (e) | Volume (Å³) | Radius (Å) |
| --- | --- | --- | --- | --- | --- | --- | --- |
| K1 | 1 | 0.996 0.503 0.491 | 9 | 8.124 | +0.876 | 18.07 | 1.63 |
| K2 | 1 | 0.001 0.503 0.836 | 9 | 8.124 | +0.876 | 18.01 | 1.63 |
| Tl1 | 1 | 0.842 0.083 0.684 | 15 | 14.149 | +0.851 | 27.42 | 1.87 |
| Tl2 | 1 | 0.829 0.077 0.308 | 15 | 14.146 | +0.854 | 27.40 | 1.87 |
| V1 | 1 | 0.570 0.344 0.538 | 13 | 10.752 | +2.248 | 6.88 | 1.18 |
| V2 | 1 | 0.238 0.274 0.632 | 13 | 10.729 | +2.271 | 6.73 | 1.17 |
| V3 | 1 | 0.425 0.616 0.773 | 13 | 10.745 | +2.255 | 6.71 | 1.17 |
| V4 | 1 | 0.733 0.706 0.683 | 13 | 10.739 | +2.261 | 6.76 | 1.17 |
| V5 | 1 | 0.559 0.346 0.868 | 13 | 10.763 | +2.237 | 6.84 | 1.18 |
| V6 | 1 | 0.245 0.269 0.967 | 13 | 10.740 | +2.260 | 6.91 | 1.18 |
| V7 | 1 | 0.432 0.628 0.113 | 13 | 10.748 | +2.252 | 6.74 | 1.17 |
| V8 | 1 | 0.728 0.714 0.014 | 13 | 10.752 | +2.248 | 6.84 | 1.18 |
| V9 | 1 | 0.563 0.344 0.202 | 13 | 10.756 | +2.244 | 6.79 | 1.17 |
| V10 | 1 | 0.245 0.271 0.299 | 13 | 10.729 | +2.271 | 6.75 | 1.17 |
| V11 | 1 | 0.436 0.614 0.443 | 13 | 10.761 | +2.239 | 6.69 | 1.17 |
| V12 | 1 | 0.735 0.702 0.345 | 13 | 10.723 | +2.277 | 6.71 | 1.17 |
| Ag1 | 1 | 0.413 0.961 0.046 | 19 | 18.189 | +0.811 | 17.45 | 1.61 |
| Ag2 | 1 | 0.419 0.960 0.719 | 19 | 18.186 | +0.814 | 17.57 | 1.61 |
| Ag3 | 1 | 0.416 0.963 0.395 | 19 | 18.200 | +0.800 | 17.36 | 1.61 |
| Ag4 | 1 | 0.896 0.357 0.097 | 19 | 18.233 | +0.767 | 20.10 | 1.69 |
| Au1 | 1 | 0.095 0.629 0.218 | 19 | 18.420 | +0.580 | 20.53 | 1.70 |
| Au2 | 1 | 0.098 0.906 0.812 | 19 | 18.498 | +0.502 | 26.26 | 1.84 |
| Au3 | 1 | 0.102 0.912 0.140 | 19 | 18.508 | +0.492 | 25.22 | 1.82 |
| Au4 | 1 | 0.102 0.908 0.476 | 19 | 18.533 | +0.467 | 23.83 | 1.79 |
| O1 | 1 | 0.681 0.656 0.825 | 6 | 7.111 | -1.111 | 11.56 | 1.40 |
| O2 | 1 | 0.243 0.515 0.708 | 6 | 6.975 | -0.975 | 14.07 | 1.50 |
| O3 | 1 | 0.604 0.172 0.487 | 6 | 6.925 | -0.925 | 14.68 | 1.52 |
| O4 | 1 | 0.942 0.723 0.724 | 6 | 6.952 | -0.952 | 14.00 | 1.50 |
| O5 | 1 | 0.302 0.302 0.484 | 6 | 7.107 | -1.107 | 11.87 | 1.42 |
| O6 | 1 | 0.043 0.270 0.600 | 6 | 6.877 | -0.877 | 15.11 | 1.53 |
| O7 | 1 | 0.497 0.374 0.703 | 6 | 7.168 | -1.168 | 11.26 | 1.39 |
| O8 | 1 | 0.751 0.442 0.601 | 6 | 6.939 | -0.939 | 14.53 | 1.51 |
| O9 | 1 | 0.498 0.592 0.609 | 6 | 7.156 | -1.156 | 10.74 | 1.37 |
| O10 | 1 | 0.264 0.088 0.581 | 6 | 6.951 | -0.951 | 12.11 | 1.42 |
| O11 | 1 | 0.687 0.871 0.726 | 6 | 6.846 | -0.846 | 15.35 | 1.54 |
| O12 | 1 | 0.392 0.788 0.822 | 6 | 6.898 | -0.898 | 13.39 | 1.47 |
| O13 | 1 | 0.688 0.662 0.157 | 6 | 7.111 | -1.111 | 11.50 | 1.40 |
| O14 | 1 | 0.235 0.543 0.075 | 6 | 6.964 | -0.964 | 12.69 | 1.45 |
| O15 | 1 | 0.595 0.175 0.814 | 6 | 6.909 | -0.909 | 15.57 | 1.55 |
| O16 | 1 | 0.935 0.738 0.040 | 6 | 6.932 | -0.932 | 12.86 | 1.45 |
| O17 | 1 | 0.294 0.313 0.822 | 6 | 7.123 | -1.123 | 12.07 | 1.42 |
| O18 | 1 | 0.048 0.275 0.944 | 6 | 6.919 | -0.919 | 14.71 | 1.52 |
| O19 | 1 | 0.490 0.375 0.036 | 6 | 7.175 | -1.175 | 11.20 | 1.39 |
| O20 | 1 | 0.743 0.445 0.932 | 6 | 6.954 | -0.954 | 13.36 | 1.47 |
| O21 | 1 | 0.480 0.598 0.944 | 6 | 7.156 | -1.156 | 11.41 | 1.40 |
| O22 | 1 | 0.265 0.085 0.903 | 6 | 6.939 | -0.939 | 12.08 | 1.42 |
| O23 | 1 | 0.680 0.879 0.065 | 6 | 6.848 | -0.848 | 15.39 | 1.54 |
| O24 | 1 | 0.414 0.802 0.172 | 6 | 6.872 | -0.872 | 12.49 | 1.44 |
| O25 | 1 | 0.703 0.653 0.491 | 6 | 7.121 | -1.121 | 11.94 | 1.42 |
| O26 | 1 | 0.254 0.513 0.384 | 6 | 6.947 | -0.947 | 12.72 | 1.45 |
| O27 | 1 | 0.599 0.174 0.150 | 6 | 6.884 | -0.884 | 15.59 | 1.55 |
| O28 | 1 | 0.954 0.716 0.363 | 6 | 6.976 | -0.976 | 12.11 | 1.42 |
| O29 | 1 | 0.306 0.304 0.153 | 6 | 7.108 | -1.108 | 11.63 | 1.41 |
| O30 | 1 | 0.048 0.268 0.266 | 6 | 6.892 | -0.892 | 14.82 | 1.52 |
| O31 | 1 | 0.508 0.373 0.371 | 6 | 7.170 | -1.170 | 11.49 | 1.40 |
| O32 | 1 | 0.751 0.444 0.255 | 6 | 6.985 | -0.985 | 12.83 | 1.45 |
| O33 | 1 | 0.503 0.597 0.279 | 6 | 7.157 | -1.157 | 10.55 | 1.36 |
| O34 | 1 | 0.273 0.086 0.242 | 6 | 6.948 | -0.948 | 12.10 | 1.42 |
| O35 | 1 | 0.702 0.871 0.404 | 6 | 6.847 | -0.847 | 13.60 | 1.48 |
| O36 | 1 | 0.402 0.786 0.496 | 6 | 6.908 | -0.908 | 12.93 | 1.46 |

For an error bar the charges were found again in r²SCAN with lighter settings: 500 eV, a 1×1×1 mesh, a grid of 100×120×128 points and no rVV10.

```
* Integrated atomic properties
# Integrable properties 1 to 4
# Id   cp   ncp   Name  Z   mult     Volume            Pop             Lap          electrons
  1    1    1      O    8   --   7.78293757E+01  9.10226612E+00 -7.67600842E-01  7.10661261E+00
  2    2    2      O    8   --   9.47141828E+01  8.91718339E+00 -7.95096000E-01  6.96947602E+00
  3    3    3      O    8   --   9.90221562E+01  8.84198594E+00  2.33434679E-01  6.92125925E+00
  4    4    4      O    8   --   9.44751451E+01  8.91405882E+00 -3.90427646E+00  6.94793887E+00
  5    5    5      O    8   --   8.00093628E+01  9.21426890E+00  8.85381568E+00  7.10326872E+00
  6    6    6      O    8   --   1.01884577E+02  8.80806144E+00  2.36762765E+00  6.87177638E+00
  7    7    7      O    8   --   7.59341066E+01  9.25958633E+00 -9.63952265E-02  7.16721975E+00
  8    8    8      O    8   --   9.77944852E+01  9.10139849E+00 -3.22012079E-02  6.93331032E+00
  9    9    9      O    8   --   7.24168663E+01  9.33746760E+00  4.51035643E-01  7.15323618E+00
  10   10   10     O    8   --   8.18429929E+01  8.86224798E+00 -1.30412332E+00  6.94762218E+00
  11   11   11     O    8   --   1.03604269E+02  8.79388953E+00  2.34305845E+00  6.84040553E+00
  12   12   12     O    8   --   9.04665972E+01  8.86643141E+00 -1.63965020E+00  6.89536529E+00
  13   13   13     O    8   --   7.74713294E+01  9.08296671E+00  2.85338639E+00  7.10788436E+00
  14   14   14     O    8   --   8.54145339E+01  8.88585528E+00  3.92608403E-01  6.95720552E+00
  15   15   15     O    8   --   1.05028485E+02  8.87498570E+00  5.72077316E-01  6.90507533E+00
  16   16   16     O    8   --   8.65828164E+01  8.84475846E+00  4.52621790E-01  6.92712861E+00
  17   17   17     O    8   --   8.13079698E+01  9.03995385E+00  3.66550673E+00  7.11967562E+00
  18   18   18     O    8   --   9.90907169E+01  9.06719914E+00  1.00177808E-01  6.91312489E+00
  19   19   19     O    8   --   7.54609987E+01  9.18129844E+00  1.12468529E-01  7.17272238E+00
  20   20   20     O    8   --   8.99199328E+01  8.91887245E+00 -4.48741024E-01  6.94731291E+00
  21   21   21     O    8   --   7.70048831E+01  9.30994826E+00  1.36993649E+00  7.15469128E+00
  22   22   22     O    8   --   8.17159850E+01  8.84632765E+00 -4.32008007E-01  6.93550574E+00
  23   23   23     O    8   --   1.03698340E+02  8.82553147E+00 -6.67715239E-01  6.84283002E+00
  24   24   24     O    8   --   8.43102571E+01  8.82901934E+00 -1.67670277E-01  6.86655178E+00
  25   25   25     O    8   --   8.04146734E+01  9.06473213E+00  8.27878057E-01  7.11711663E+00
  26   26   26     O    8   --   8.56718324E+01  8.86682833E+00  6.97910252E-01  6.94041857E+00
  27   27   27     O    8   --   1.05476403E+02  8.94834207E+00 -1.69194509E-01  6.87922526E+00
  28   28   28     O    8   --   8.15367146E+01  8.90208275E+00 -2.71148055E+00  6.97087763E+00
  29   29   29     O    8   --   7.84170128E+01  9.01546563E+00  2.70854030E-01  7.10387262E+00
  30   30   30     O    8   --   1.00000822E+02  8.97865175E+00  4.10645485E-01  6.88726750E+00
  31   31   31     O    8   --   7.74887920E+01  9.12616174E+00  2.32680402E+00  7.16987165E+00
  32   32   32     O    8   --   8.63680814E+01  8.96544933E+00  1.94971220E+00  6.97920695E+00
  33   33   33     O    8   --   7.11188935E+01  9.10496982E+00  1.27003701E+00  7.15336507E+00
  34   34   34     O    8   --   8.17977869E+01  8.90745171E+00  2.99251937E-02  6.94581991E+00
  35   35   35     O    8   --   9.17135494E+01  8.79756883E+00 -1.58357131E+00  6.84155918E+00
  36   36   36     O    8   --   8.73317794E+01  8.86045779E+00 -2.47031998E-01  6.90528418E+00
  37   37   37     K    19  --   1.21880296E+02  1.72043716E+01  3.22068851E+00  8.12312811E+00
  38   38   38     K    19  --   1.21507973E+02  1.81752184E+01  3.75126390E+00  8.12249495E+00
  39   39   39     V    23  --   4.67049912E+01  2.10730812E+01 -2.88155237E+00  1.07647230E+01
  40   40   40     V    23  --   4.56693440E+01  2.49671334E+01 -7.96354643E+00  1.07412969E+01
  41   41   41     V    23  --   4.55939560E+01  2.02450502E+01 -9.49979304E-01  1.07599465E+01
  42   42   42     V    23  --   4.59094306E+01  1.95056663E+01  1.27488183E+00  1.07532785E+01
  43   43   43     V    23  --   4.64624003E+01  2.01491248E+01 -3.37220079E-01  1.07776937E+01
  44   44   44     V    23  --   4.68755026E+01  1.94589016E+01 -4.01594431E+00  1.07542065E+01
  45   45   45     V    23  --   4.57008712E+01  1.97882764E+01  1.54082842E-01  1.07600791E+01
  46   46   46     V    23  --   4.64148128E+01  2.11646906E+01 -3.62838404E+00  1.07651249E+01
  47   47   47     V    23  --   4.61172682E+01  1.97093612E+01 -3.52804536E-01  1.07672902E+01
  48   48   48     V    23  --   4.57513803E+01  1.95062646E+01 -2.35957190E+00  1.07397028E+01
  49   49   49     V    23  --   4.54607339E+01  1.98476247E+01 -7.53819352E-02  1.07761711E+01
  50   50   50     V    23  --   4.55001324E+01  1.98432820E+01 -5.41039211E-01  1.07365613E+01
  51   51   51     Ag   47  --   1.17732435E+02  4.43665311E+01 -1.23608040E+00  1.81871820E+01
  52   52   52     Ag   47  --   1.18596021E+02  5.32977594E+01  6.62084531E+00  1.81836383E+01
  53   53   53     Ag   47  --   1.17098009E+02  4.37560407E+01 -2.22849973E-01  1.81976081E+01
  54   54   54     Ag   47  --   1.35105968E+02  4.39597398E+01 -1.86552309E-01  1.82308303E+01
  55   55   55     Au   79  --   1.38651845E+02  7.13061928E+01 -1.28433823E+00  1.84268319E+01
  56   56   56     Au   79  --   1.76926880E+02  8.47205248E+01 -5.34213720E+00  1.84974096E+01
  57   57   57     Au   79  --   1.70147816E+02  7.28208222E+01 -4.19051937E-01  1.85082155E+01
  58   58   58     Au   79  --   1.60618154E+02  8.52625918E+01  3.67248077E+00  1.85329818E+01
  59   59   59     Tl   81  --   1.85167714E+02  7.47307662E+01 -1.32848900E-02  1.41480281E+01
  60   60   60     Tl   81  --   1.84954820E+02  7.47607812E+01 -3.46928973E+00  1.41444942E+01
------------------------------------------------------------------------------------------------
  Sum                            5.44488546E+03  1.25288352E+03 -9.46798195E-13  5.72000002E+02
```

critic2 took 5.5 s, reading the grids included, with 16 threads (AMD EPYC).

Then they were found with those settings in the hybrid HSE06.

```
       N       E                     dE             d eps       ncg     rms          rms(c)
DAV:   1    -0.528386179495E+03   -0.52839E+03   -0.11229E+01  1232   0.323E+01    0.105E+01
DAV:   2    -0.527654853410E+03    0.73133E+00   -0.18899E+00  1264   0.144E+01    0.808E+00
DAV:   3    -0.527809213658E+03   -0.15436E+00   -0.86288E-01  1344   0.692E+00    0.660E+00
DAV:   4    -0.527742436434E+03    0.66777E-01   -0.18164E-01  1232   0.394E+00    0.478E+00
DAV:   5    -0.527754463715E+03   -0.12027E-01   -0.13270E-01  1216   0.183E+00    0.362E+00
DAV:   6    -0.527752021804E+03    0.24419E-02   -0.21582E-02  1040   0.148E+00    0.281E+00
DAV:   7    -0.527750891454E+03    0.11303E-02   -0.55344E-03   656   0.773E-01    0.218E+00
DAV:   8    -0.527750861554E+03    0.29901E-04   -0.36949E-03   608   0.508E-01    0.175E+00
DAV:   9    -0.527750346456E+03    0.51510E-03   -0.13961E-03   480   0.337E-01    0.133E+00
DAV:  10    -0.527750316619E+03    0.29837E-04   -0.10753E-03   480   0.316E-01    0.103E+00
DAV:  11    -0.527750275094E+03    0.41525E-04   -0.85682E-04   432   0.209E-01    0.775E-01
DAV:  12    -0.527750288920E+03   -0.13826E-04   -0.70559E-04   432   0.261E-01    0.585E-01
DAV:  13    -0.527750319840E+03   -0.30920E-04   -0.60299E-04   432   0.182E-01    0.441E-01
DAV:  14    -0.527750357876E+03   -0.38036E-04   -0.48996E-04   432   0.217E-01
   1 F= -.52775036E+03 E0= -.52775036E+03  d E =-.543851E-56
```

```
* Integrated atomic properties
# Integrable properties 1 to 4
# Id   cp   ncp   Name  Z   mult     Volume            Pop             Lap          electrons
  1    1    1      O    8   --   7.78888631E+01  9.13505272E+00 -8.35553466E-01  7.13904735E+00
  2    2    2      O    8   --   9.47956256E+01  8.93769616E+00 -9.05998284E-01  6.98945143E+00
  3    3    3      O    8   --   9.94152108E+01  8.85966954E+00  2.49064709E-01  6.93907859E+00
  4    4    4      O    8   --   9.48489815E+01  8.93741075E+00 -4.22449606E+00  6.97099656E+00
  5    5    5      O    8   --   8.01452837E+01  9.24742905E+00  7.93434170E+00  7.13603382E+00
  6    6    6      O    8   --   1.02086775E+02  8.82397518E+00  2.41161347E+00  6.88721867E+00
  7    7    7      O    8   --   7.60233320E+01  9.29244212E+00 -1.51234271E-01  7.19966481E+00
  8    8    8      O    8   --   9.78878312E+01  9.11908748E+00 -3.61599035E-01  6.95145726E+00
  9    9    9      O    8   --   7.24954466E+01  9.36942666E+00  3.90033260E-01  7.18481965E+00
  10   10   10     O    8   --   8.22322407E+01  8.88511647E+00 -1.34082083E+00  6.96982819E+00
  11   11   11     O    8   --   1.04000520E+02  8.80705951E+00  2.21057680E+00  6.85362088E+00
  12   12   12     O    8   --   9.06647835E+01  8.87719148E+00 -8.83557698E-01  6.90548712E+00
  13   13   13     O    8   --   7.76404653E+01  9.11611962E+00  2.53214603E+00  7.14069564E+00
  14   14   14     O    8   --   8.56914771E+01  8.90884052E+00  3.54245648E-01  6.97977431E+00
  15   15   15     O    8   --   1.05433433E+02  8.88946805E+00  4.95919964E-01  6.91943432E+00
  16   16   16     O    8   --   8.70038696E+01  8.86847920E+00  3.75303944E-01  6.95035205E+00
  17   17   17     O    8   --   8.14177728E+01  9.07232530E+00  3.00212692E+00  7.15156408E+00
  18   18   18     O    8   --   9.93580581E+01  9.08065131E+00  1.13009558E-01  6.92621016E+00
  19   19   19     O    8   --   7.55891273E+01  9.21375241E+00  2.46313357E-01  7.20474294E+00
  20   20   20     O    8   --   9.00853405E+01  8.93692554E+00 -5.20262390E-01  6.96525475E+00
  21   21   21     O    8   --   7.70821645E+01  9.34158734E+00  1.08971319E+00  7.18609859E+00
  22   22   22     O    8   --   8.20353685E+01  8.86522765E+00 -4.29891775E-01  6.95381600E+00
  23   23   23     O    8   --   1.04176611E+02  8.83988747E+00 -5.83098682E-01  6.85695580E+00
  24   24   24     O    8   --   8.44605950E+01  8.83778065E+00  1.17926543E-01  6.87487761E+00
  25   25   25     O    8   --   8.05148061E+01  9.09752379E+00  7.02619734E-01  7.14955528E+00
  26   26   26     O    8   --   8.58435903E+01  8.88781627E+00  6.47830290E-01  6.96116087E+00
  27   27   27     O    8   --   1.05848564E+02  8.96124670E+00 -1.87562045E-01  6.89187771E+00
  28   28   28     O    8   --   8.20329495E+01  8.92855173E+00 -2.69998484E+00  6.99694088E+00
  29   29   29     O    8   --   7.85828349E+01  9.04801368E+00  2.82012848E-01  7.13601562E+00
  30   30   30     O    8   --   1.00234677E+02  8.99190171E+00  3.82075243E-01  6.90066466E+00
  31   31   31     O    8   --   7.75680698E+01  9.15900610E+00  2.27372157E+00  7.20217484E+00
  32   32   32     O    8   --   8.65145472E+01  8.98443057E+00  2.11611834E+00  6.99773828E+00
  33   33   33     O    8   --   7.12251662E+01  9.13638331E+00  1.28228363E+00  7.18438376E+00
  34   34   34     O    8   --   8.21815876E+01  8.92936578E+00 -1.33223198E-03  6.96736535E+00
  35   35   35     O    8   --   9.19143784E+01  8.80896659E+00 -1.51099638E+00  6.85326973E+00
  36   36   36     O    8   --   8.75772335E+01  8.87221720E+00 -1.42037072E-01  6.91675646E+00
  37   37   37     K    19  --   1.22002758E+02  1.72018207E+01  3.23803706E+00  8.12100567E+00
  38   38   38     K    19  --   1.21628097E+02  1.81728149E+01  4.00521447E+00  8.12045801E+00
  39   39   39     V    23  --   4.64573897E+01  2.10118620E+01 -3.00341644E+00  1.07026831E+01
  40   40   40     V    23  --   4.53797333E+01  2.48984014E+01 -6.31047115E+00  1.06734407E+01
  41   41   41     V    23  --   4.53242739E+01  2.01777070E+01 -7.91517617E-01  1.06941033E+01
  42   42   42     V    23  --   4.56360587E+01  1.94401980E+01  1.26702078E+00  1.06881549E+01
  43   43   43     V    23  --   4.62102038E+01  2.00860406E+01 -3.43075748E-01  1.07147079E+01
  44   44   44     V    23  --   4.65410196E+01  1.93874743E+01 -3.81219583E+00  1.06840957E+01
  45   45   45     V    23  --   4.54055542E+01  1.97194009E+01  1.80552146E-01  1.06920045E+01
  46   46   46     V    23  --   4.61335033E+01  2.10985041E+01 -3.22802533E+00  1.06997399E+01
  47   47   47     V    23  --   4.58646232E+01  1.96446615E+01 -3.32887837E-01  1.07033154E+01
  48   48   48     V    23  --   4.54561543E+01  1.94378966E+01 -2.26332942E+00  1.06711359E+01
  49   49   49     V    23  --   4.51922595E+01  1.97818118E+01 -1.28706715E-02  1.07104364E+01
  50   50   50     V    23  --   4.51963289E+01  1.97747195E+01 -3.51152764E-01  1.06672943E+01
  51   51   51     Ag   47  --   1.17441853E+02  4.43870477E+01 -1.40729263E+00  1.82072967E+01
  52   52   52     Ag   47  --   1.18317946E+02  5.33191126E+01  5.71221632E+00  1.82046162E+01
  53   53   53     Ag   47  --   1.16841663E+02  4.37744058E+01 -1.70459812E-01  1.82158856E+01
  54   54   54     Ag   47  --   1.34640571E+02  4.39785558E+01 -3.03552350E-01  1.82495900E+01
  55   55   55     Au   79  --   1.38006283E+02  7.13004021E+01 -1.25178013E+00  1.84212518E+01
  56   56   56     Au   79  --   1.76176365E+02  8.47113426E+01 -5.46125952E+00  1.84897147E+01
  57   57   57     Au   79  --   1.69534917E+02  7.28127516E+01 -3.22195228E-01  1.85007936E+01
  58   58   58     Au   79  --   1.59951915E+02  8.52514580E+01  3.80503047E+00  1.85231272E+01
  59   59   59     Tl   81  --   1.84626626E+02  7.47081145E+01  2.68390088E-01  1.41269919E+01
  60   60   60     Tl   81  --   1.84421782E+02  7.47384763E+01 -3.54155058E+00  1.41237746E+01
------------------------------------------------------------------------------------------------
  Sum                            5.44488546E+03  1.25288301E+03 -1.06377129E-11  5.72000002E+02
```

The error bar is the root of the sum of the squares of the two changes in each element's mean. It covers the settings and the choice between these two functionals, and not the choice of how to divide space.

| Element | First run (e) | Lighter settings (e) | HSE06 (e) | ± |
| --- | --- | --- | --- | --- |
| K | +0.876 | +0.877 | +0.879 | 0.002 |
| Tl | +0.853 | +0.854 | +0.875 | 0.021 |
| V | +2.255 | +2.242 | +2.308 | 0.068 |
| Ag | +0.798 | +0.800 | +0.781 | 0.020 |
| Au | +0.510 | +0.509 | +0.516 | 0.008 |
| O | -0.993 | -0.989 | -1.011 | 0.022 |

Hirshfeld's rule divides space otherwise. It shares the density at each point among the atoms in proportion to their free, neutral densities, and usually gives smaller charges. Here it was applied to the smooth valence density of the first run.

```
* Integrated atomic properties
# Integrable properties 1 to 4
# Id   cp   ncp   Name  Z   mult     Volume            Pop             Lap          electrons
  1    1    1      O    8   --   5.07728557E+01  8.27242195E+00 -2.25850138E+00  6.28460397E+00
  2    2    2      O    8   --   6.17612199E+01  8.36396144E+00 -1.88281382E+00  6.29204079E+00
  3    3    3      O    8   --   6.43643024E+01  8.30285549E+00 -1.67029690E+00  6.29552399E+00
  4    4    4      O    8   --   6.29365257E+01  8.28271288E+00 -1.72857341E+00  6.29232337E+00
  5    5    5      O    8   --   5.14722897E+01  8.24080529E+00 -2.25069367E+00  6.28555618E+00
  6    6    6      O    8   --   6.87871591E+01  8.28473621E+00 -1.60450852E+00  6.28598016E+00
  7    7    7      O    8   --   4.85014295E+01  8.25840430E+00 -2.43919505E+00  6.27952276E+00
  8    8    8      O    8   --   6.40297347E+01  8.28581813E+00 -1.79714163E+00  6.28550420E+00
  9    9    9      O    8   --   4.70092501E+01  8.24932449E+00 -2.42618893E+00  6.27061183E+00
  10   10   10     O    8   --   5.54197446E+01  8.29364438E+00 -1.77313128E+00  6.28034813E+00
  11   11   11     O    8   --   6.76209156E+01  8.26777744E+00 -1.57440198E+00  6.26411758E+00
  12   12   12     O    8   --   5.93735284E+01  8.25333199E+00 -1.63414199E+00  6.27818259E+00
  13   13   13     O    8   --   5.09590777E+01  8.30756785E+00 -2.22008416E+00  6.29473999E+00
  14   14   14     O    8   --   5.70730468E+01  8.38478662E+00 -1.88178134E+00  6.26720400E+00
  15   15   15     O    8   --   6.73297063E+01  8.34447627E+00 -1.62792367E+00  6.29122440E+00
  16   16   16     O    8   --   5.94778244E+01  8.26978479E+00 -1.66906664E+00  6.29124918E+00
  17   17   17     O    8   --   5.20361036E+01  8.25775380E+00 -2.28175491E+00  6.28993758E+00
  18   18   18     O    8   --   6.48907041E+01  8.28814941E+00 -1.63813378E+00  6.29652127E+00
  19   19   19     O    8   --   4.85121528E+01  8.28033578E+00 -2.44267100E+00  6.28410118E+00
  20   20   20     O    8   --   6.02201911E+01  8.43990468E+00 -1.81586129E+00  6.28947701E+00
  21   21   21     O    8   --   4.87403001E+01  8.27115166E+00 -2.41428454E+00  6.27327867E+00
  22   22   22     O    8   --   5.51965224E+01  8.25619070E+00 -1.74617816E+00  6.27278515E+00
  23   23   23     O    8   --   6.82424414E+01  8.24951475E+00 -1.54625260E+00  6.27074158E+00
  24   24   24     O    8   --   5.80364069E+01  8.25170007E+00 -1.58656296E+00  6.27050781E+00
  25   25   25     O    8   --   5.20603796E+01  8.29469833E+00 -2.26480312E+00  6.29106773E+00
  26   26   26     O    8   --   5.82483075E+01  8.24900769E+00 -1.81932032E+00  6.28322682E+00
  27   27   27     O    8   --   6.80577090E+01  8.29726879E+00 -1.58676607E+00  6.28219891E+00
  28   28   28     O    8   --   5.52080486E+01  8.39820786E+00 -1.84532448E+00  6.27096956E+00
  29   29   29     O    8   --   5.10218130E+01  8.27818032E+00 -2.22924284E+00  6.29197030E+00
  30   30   30     O    8   --   6.60830772E+01  8.27101821E+00 -1.60282962E+00  6.29254343E+00
  31   31   31     O    8   --   4.91059379E+01  8.26234764E+00 -2.44255313E+00  6.28053061E+00
  32   32   32     O    8   --   5.77838011E+01  8.36061286E+00 -1.87594358E+00  6.28878836E+00
  33   33   33     O    8   --   4.69032020E+01  8.25007908E+00 -2.41189291E+00  6.27595841E+00
  34   34   34     O    8   --   5.55774610E+01  8.26473097E+00 -1.75286016E+00  6.28202558E+00
  35   35   35     O    8   --   6.35347239E+01  8.24650056E+00 -1.57505025E+00  6.26834519E+00
  36   36   36     O    8   --   5.87979041E+01  8.25837453E+00 -1.63268005E+00  6.28800970E+00
  37   37   37     K    19  --   1.63420581E+02  1.80775634E+01  2.17940084E+00  8.74074108E+00
  38   38   38     K    19  --   1.63120050E+02  1.83860385E+01  2.18912049E+00  8.74247323E+00
  39   39   39     V    23  --   1.17032280E+02  2.20734892E+01  4.47987580E+00  1.24718699E+01
  40   40   40     V    23  --   1.16416059E+02  2.16352729E+01  4.66906564E+00  1.24912915E+01
  41   41   41     V    23  --   1.14672904E+02  2.16305991E+01  4.53661511E+00  1.24723112E+01
  42   42   42     V    23  --   1.20461008E+02  2.18056756E+01  4.63118822E+00  1.24861889E+01
  43   43   43     V    23  --   1.15151908E+02  2.25390899E+01  4.51219139E+00  1.24913153E+01
  44   44   44     V    23  --   1.20186807E+02  2.17296843E+01  4.64780686E+00  1.24893474E+01
  45   45   45     V    23  --   1.08583714E+02  2.19019533E+01  4.61483331E+00  1.24897860E+01
  46   46   46     V    23  --   1.21041296E+02  2.37893517E+01  4.58966788E+00  1.24964893E+01
  47   47   47     V    23  --   1.14126902E+02  2.19861246E+01  4.56760775E+00  1.24907436E+01
  48   48   48     V    23  --   1.17665984E+02  2.29240995E+01  4.68522902E+00  1.24951423E+01
  49   49   49     V    23  --   1.08389524E+02  2.19536916E+01  4.54925578E+00  1.24967757E+01
  50   50   50     V    23  --   1.13017718E+02  2.42558404E+01  4.68703745E+00  1.24929990E+01
  51   51   51     Ag   47  --   1.42398448E+02  4.50135234E+01  1.22428464E+00  1.86277066E+01
  52   52   52     Ag   47  --   1.43303127E+02  4.51614299E+01  1.24282680E+00  1.86310063E+01
  53   53   53     Ag   47  --   1.38906400E+02  4.53009383E+01  1.20635359E+00  1.86376896E+01
  54   54   54     Ag   47  --   1.55562118E+02  4.48555171E+01  8.51784810E-01  1.85917826E+01
  55   55   55     Au   79  --   1.43670927E+02  7.68778274E+01  5.29811362E-01  1.86551375E+01
  56   56   56     Au   79  --   1.71615406E+02  7.26618749E+01  4.16234770E-01  1.87073106E+01
  57   57   57     Au   79  --   1.65360318E+02  7.69496529E+01  4.47455381E-01  1.87252584E+01
  58   58   58     Au   79  --   1.58185063E+02  7.93565533E+01  4.01090721E-01  1.87329081E+01
  59   59   59     Tl   81  --   2.19424409E+02  7.67091521E+01  1.53581321E+00  1.45817985E+01
  60   60   60     Tl   81  --   2.18026714E+02  8.23466987E+01  1.55485933E+00  1.45802106E+01
------------------------------------------------------------------------------------------------
  Sum                            5.44488546E+03  1.24830978E+03  8.27433677E-11  5.72000001E+02
```

critic2 took 19.7 s, reading the grids included, with 16 threads (AMD EPYC).

| Element | Valence | Mean N | Hirshfeld charge (e) | Bader charge (e) |
| --- | --- | --- | --- | --- |
| K | 9 | 8.742 | +0.258 | +0.876 |
| Tl | 15 | 14.581 | +0.419 | +0.853 |
| V | 13 | 12.489 | +0.511 | +2.255 |
| Ag | 19 | 18.622 | +0.378 | +0.798 |
| Au | 19 | 18.705 | +0.295 | +0.510 |
| O | 6 | 6.283 | -0.283 | -0.993 |

The nominal charges are oxidation states that were assumed with the composition, and not calculated, so they need not be this structure's. Against them the mean Bader charges are K +0.88 for +1 (88%), Tl +0.85 for +1 (85%), V +2.26 for +5 (45%), Ag +0.80 for +1 (80%), Au +0.51 for +1 (51%) and O -0.99 for -2 (50%).

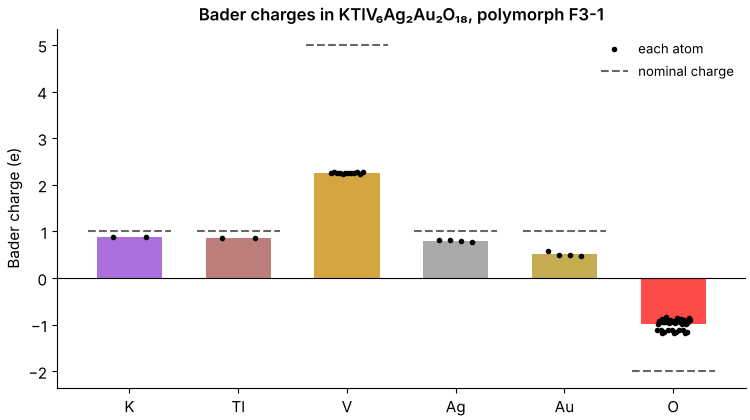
The Bader charge of each atom (dots) and each element's mean (bars), with the assumed nominal charges (dashed).

Neighbours are pairs with no third atom in the sphere that they span, and within 1.2 times either atom's nearest distance, with each distance scaled by the two covalent radii. A contact with under a fifth of the density of the densest one between the same elements is left out, as is one whose line dips twice. Along each pair's straight line the density of all electrons was interpolated, and its least value found. That lies close to the bond critical point of an unbent bond. It is low where closed shells touch, and higher where electrons are shared. Its place divides the distance into two radii.

| Pair | Distance (Å) | In the cell | Least density (e/Å³) | First radius (Å) | Second radius (Å) |
| --- | --- | --- | --- | --- | --- |
| V4–O11 | 1.620 | 1 | 1.760 | 0.84 | 0.78 |
| V12–O35 | 1.621 | 1 | 1.759 | 0.84 | 0.78 |
| V2–O6 | 1.622 | 1 | 1.758 | 0.84 | 0.78 |
| V8–O23 | 1.622 | 1 | 1.754 | 0.84 | 0.78 |
| V9–O27 | 1.632 | 1 | 1.704 | 0.85 | 0.78 |
| V7–O24 | 1.635 | 1 | 1.683 | 0.85 | 0.78 |
| V10–O30 | 1.635 | 1 | 1.690 | 0.85 | 0.78 |
| V5–O15 | 1.642 | 1 | 1.652 | 0.85 | 0.79 |
| V3–O12 | 1.645 | 1 | 1.632 | 0.84 | 0.81 |
| V1–O8 | 1.648 | 1 | 1.630 | 0.84 | 0.81 |
| V11–O36 | 1.650 | 1 | 1.607 | 0.84 | 0.81 |
| V1–O3 | 1.651 | 1 | 1.614 | 0.84 | 0.81 |
| V6–O18 | 1.652 | 1 | 1.604 | 0.84 | 0.81 |
| V11–O26 | 1.662 | 1 | 1.568 | 0.85 | 0.81 |
| V5–O20 | 1.664 | 1 | 1.559 | 0.85 | 0.82 |
| V3–O2 | 1.666 | 1 | 1.550 | 0.85 | 0.82 |
| V9–O32 | 1.694 | 1 | 1.437 | 0.86 | 0.83 |
| V8–O16 | 1.710 | 1 | 1.343 | 0.87 | 0.84 |
| V6–O22 | 1.721 | 1 | 1.310 | 0.88 | 0.84 |
| V4–O4 | 1.724 | 1 | 1.306 | 0.88 | 0.84 |
| V7–O14 | 1.724 | 1 | 1.322 | 0.88 | 0.84 |
| V10–O34 | 1.750 | 1 | 1.216 | 0.89 | 0.86 |
| V2–O10 | 1.753 | 1 | 1.200 | 0.89 | 0.86 |
| V12–O28 | 1.812 | 1 | 1.020 | 0.92 | 0.89 |
| V7–O21 | 1.835 | 1 | 0.954 | 0.92 | 0.92 |
| V12–O25 | 1.837 | 1 | 0.952 | 0.94 | 0.90 |
| V8–O1 | 1.841 | 1 | 0.942 | 0.92 | 0.92 |
| V6–O17 | 1.847 | 1 | 0.929 | 0.92 | 0.92 |
| V10–O5 | 1.848 | 1 | 0.923 | 0.92 | 0.92 |
| V2–O5 | 1.849 | 1 | 0.919 | 0.92 | 0.92 |
| V11–O9 | 1.849 | 1 | 0.921 | 0.92 | 0.92 |
| V10–O29 | 1.850 | 1 | 0.919 | 0.93 | 0.93 |
| V4–O1 | 1.854 | 1 | 0.910 | 0.93 | 0.93 |
| V8–O13 | 1.855 | 1 | 0.899 | 0.93 | 0.93 |
| V6–O29 | 1.857 | 1 | 0.900 | 0.93 | 0.93 |
| V12–O13 | 1.859 | 1 | 0.899 | 0.93 | 0.93 |
| V5–O7 | 1.868 | 1 | 0.882 | 0.93 | 0.93 |
| V9–O31 | 1.868 | 1 | 0.881 | 0.93 | 0.93 |
| V11–O33 | 1.881 | 1 | 0.845 | 0.94 | 0.94 |
| V2–O17 | 1.883 | 1 | 0.839 | 0.94 | 0.94 |
| V3–O21 | 1.884 | 1 | 0.828 | 0.94 | 0.94 |
| V4–O25 | 1.884 | 1 | 0.833 | 0.94 | 0.94 |
| V3–O9 | 1.885 | 1 | 0.836 | 0.94 | 0.94 |
| V1–O7 | 1.887 | 1 | 0.839 | 0.94 | 0.94 |
| V7–O33 | 1.894 | 1 | 0.822 | 0.95 | 0.95 |
| V1–O31 | 1.896 | 1 | 0.814 | 0.95 | 0.95 |
| V5–O19 | 1.898 | 1 | 0.819 | 0.95 | 0.95 |
| V9–O19 | 1.911 | 1 | 0.792 | 0.96 | 0.96 |
| V12–O33 | 2.037 | 1 | 0.580 | 1.00 | 1.04 |
| V4–O9 | 2.089 | 1 | 0.503 | 1.02 | 1.07 |
| V3–O1 | 2.103 | 1 | 0.479 | 1.03 | 1.07 |
| V7–O13 | 2.108 | 1 | 0.478 | 1.03 | 1.08 |
| V9–O29 | 2.123 | 1 | 0.454 | 1.04 | 1.08 |
| V6–O19 | 2.130 | 1 | 0.456 | 1.04 | 1.09 |
| V5–O17 | 2.184 | 1 | 0.390 | 1.07 | 1.11 |
| V8–O21 | 2.184 | 1 | 0.389 | 1.07 | 1.11 |
| V11–O25 | 2.200 | 1 | 0.374 | 1.08 | 1.12 |
| V1–O5 | 2.210 | 1 | 0.362 | 1.08 | 1.13 |
| V2–O7 | 2.223 | 1 | 0.355 | 1.09 | 1.13 |
| Au2–O4 | 1.982 | 1 | 0.889 | 1.05 | 0.93 |
| Au3–O16 | 1.985 | 1 | 0.877 | 1.05 | 0.93 |
| Au3–O34 | 2.000 | 1 | 0.852 | 1.06 | 0.94 |
| Au4–O10 | 2.001 | 1 | 0.852 | 1.06 | 0.94 |
| Au2–O22 | 2.007 | 1 | 0.829 | 1.06 | 0.94 |
| Au4–O28 | 2.029 | 1 | 0.798 | 1.08 | 0.95 |
| Au1–O14 | 2.058 | 1 | 0.745 | 1.09 | 0.97 |
| Au1–O28 | 2.087 | 1 | 0.692 | 1.11 | 0.98 |
| Ag4–O18 | 2.195 | 1 | 0.459 | 1.16 | 1.03 |
| Ag4–O32 | 2.207 | 1 | 0.456 | 1.17 | 1.04 |
| Ag2–O15 | 2.297 | 1 | 0.361 | 1.22 | 1.08 |
| Ag3–O3 | 2.301 | 1 | 0.359 | 1.20 | 1.10 |
| Ag1–O27 | 2.320 | 1 | 0.342 | 1.23 | 1.09 |
| Ag3–O24 | 2.320 | 1 | 0.342 | 1.23 | 1.09 |
| Ag2–O36 | 2.341 | 1 | 0.328 | 1.24 | 1.10 |
| Ag1–O12 | 2.344 | 1 | 0.325 | 1.24 | 1.10 |
| Ag2–O12 | 2.355 | 1 | 0.317 | 1.25 | 1.11 |
| Ag3–O36 | 2.377 | 1 | 0.303 | 1.26 | 1.12 |
| Ag1–O24 | 2.407 | 1 | 0.282 | 1.28 | 1.13 |
| Ag1–O23 | 2.448 | 1 | 0.254 | 1.30 | 1.15 |
| Ag4–O20 | 2.449 | 1 | 0.267 | 1.30 | 1.15 |
| Ag2–O11 | 2.480 | 1 | 0.237 | 1.31 | 1.17 |
| Ag4–O30 | 2.482 | 1 | 0.243 | 1.32 | 1.17 |
| Ag1–O22 | 2.506 | 1 | 0.233 | 1.30 | 1.20 |
| Ag2–O10 | 2.527 | 1 | 0.223 | 1.31 | 1.21 |
| Ag2–O22 | 2.527 | 1 | 0.223 | 1.31 | 1.21 |
| Ag1–O34 | 2.529 | 1 | 0.224 | 1.32 | 1.21 |
| Ag3–O10 | 2.533 | 1 | 0.224 | 1.32 | 1.22 |
| Ag3–O34 | 2.551 | 1 | 0.211 | 1.33 | 1.22 |
| Ag3–O35 | 2.633 | 1 | 0.169 | 1.40 | 1.24 |
| Ag4–Au1 | 2.808 | 1 | 0.270 | 1.35 | 1.46 |
| Ag3–Au4 | 2.999 | 1 | 0.170 | 1.44 | 1.56 |
| Ag1–Au3 | 3.031 | 1 | 0.161 | 1.45 | 1.58 |
| Ag2–Au2 | 3.114 | 1 | 0.137 | 1.49 | 1.62 |
| Ag1–Au2 | 3.186 | 1 | 0.121 | 1.53 | 1.66 |
| Tl1–O11 | 2.613 | 1 | 0.215 | 1.41 | 1.20 |
| Tl2–O23 | 2.650 | 1 | 0.200 | 1.43 | 1.22 |
| Tl1–O15 | 2.722 | 1 | 0.173 | 1.47 | 1.25 |
| Tl2–O30 | 2.757 | 1 | 0.163 | 1.49 | 1.27 |
| Tl2–O27 | 2.798 | 1 | 0.147 | 1.51 | 1.29 |
| Tl2–O35 | 2.825 | 1 | 0.141 | 1.53 | 1.30 |
| Tl2–O3 | 2.878 | 1 | 0.128 | 1.55 | 1.32 |
| Au1–Au3 | 3.192 | 1 | 0.147 | 1.60 | 1.60 |
| Tl1–Au2 | 3.279 | 1 | 0.132 | 1.61 | 1.67 |
| Tl2–Au3 | 3.309 | 1 | 0.123 | 1.62 | 1.69 |
| Tl1–Au4 | 3.483 | 1 | 0.091 | 1.71 | 1.78 |
| Tl2–Au4 | 3.542 | 1 | 0.083 | 1.74 | 1.81 |
| K1–O26 | 2.638 | 1 | 0.132 | 1.35 | 1.29 |
| K2–O2 | 2.664 | 1 | 0.125 | 1.36 | 1.31 |
| K2–O20 | 2.672 | 1 | 0.122 | 1.36 | 1.31 |
| K1–O8 | 2.676 | 1 | 0.121 | 1.36 | 1.31 |
| K2–O16 | 2.705 | 1 | 0.116 | 1.38 | 1.33 |
| K1–O4 | 2.766 | 1 | 0.102 | 1.41 | 1.36 |
| K1–O30 | 2.791 | 1 | 0.095 | 1.42 | 1.37 |
| K1–O2 | 2.792 | 1 | 0.093 | 1.42 | 1.37 |
| K1–O32 | 2.813 | 1 | 0.088 | 1.43 | 1.38 |
| K2–O6 | 2.820 | 1 | 0.089 | 1.44 | 1.38 |
| K2–O8 | 2.823 | 1 | 0.086 | 1.44 | 1.38 |
| K2–O14 | 2.834 | 1 | 0.084 | 1.45 | 1.39 |
| K2–O4 | 2.861 | 1 | 0.081 | 1.46 | 1.40 |
| K1–O28 | 2.898 | 1 | 0.077 | 1.48 | 1.42 |
| K2–O18 | 2.907 | 1 | 0.073 | 1.48 | 1.42 |
| Tl1–Tl2 | 3.959 | 1 | 0.035 | 1.98 | 1.98 |
| K2–Tl1 | 3.915 | 1 | 0.021 | 1.80 | 2.11 |
| K1–K2 | 3.663 | 1 | 0.020 | 1.83 | 1.83 |

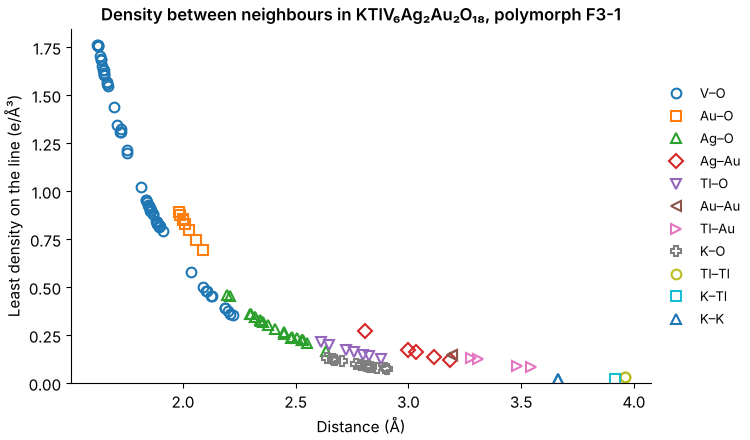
The least electron density on the straight line between each pair of neighbours, against their distance.

This is the density in e/Å³ along the densest contact of each pair of elements, against the share of the way from the first atom to the second.

| Share | V–O, 1.62 Å | Au–O, 1.98 Å | Ag–O, 2.20 Å | Ag–Au, 2.81 Å | Tl–O, 2.61 Å | Au–Au, 3.19 Å | Tl–Au, 3.28 Å | K–O, 2.64 Å | Tl–Tl, 3.96 Å | K–Tl, 3.91 Å | K–K, 3.66 Å |
| --- | --- | --- | --- | --- | --- | --- | --- | --- | --- | --- | --- |
| 0.15 | 25.3 | 85.4 | 23.5 | 15.4 | 27 | 14.1 | 14.2 | 5.04 | 7.69 | 2.97 | 3.35 |
| 0.20 | 13.2 | 25.5 | 14.7 | 7.9 | 11.9 | 5.69 | 5.23 | 3.57 | 2.28 | 1.29 | 1.64 |
| 0.25 | 10.1 | 12.7 | 8.58 | 3.38 | 5.34 | 2.31 | 1.94 | 2.25 | 0.779 | 0.479 | 0.661 |
| 0.30 | 6.95 | 6.8 | 4.35 | 1.46 | 2.39 | 1.01 | 0.81 | 1.24 | 0.313 | 0.169 | 0.251 |
| 0.35 | 4.45 | 3.61 | 2.15 | 0.702 | 1.14 | 0.485 | 0.389 | 0.638 | 0.141 | 0.063 | 0.097 |
| 0.40 | 2.89 | 1.99 | 1.11 | 0.396 | 0.59 | 0.265 | 0.216 | 0.328 | 0.0707 | 0.0288 | 0.042 |
| 0.45 | 2.08 | 1.24 | 0.651 | 0.286 | 0.341 | 0.173 | 0.147 | 0.184 | 0.0421 | 0.0209 | 0.0238 |
| 0.50 | 1.78 | 0.936 | 0.478 | 0.275 | 0.236 | 0.147 | 0.133 | 0.134 | 0.0346 | 0.0246 | 0.0197 |
| 0.55 | 1.83 | 0.899 | 0.473 | 0.342 | 0.217 | 0.172 | 0.165 | 0.148 | 0.0423 | 0.0393 | 0.0238 |
| 0.60 | 2.15 | 1.06 | 0.601 | 0.524 | 0.275 | 0.26 | 0.254 | 0.223 | 0.0711 | 0.0741 | 0.042 |
| 0.65 | 2.73 | 1.43 | 0.893 | 0.925 | 0.429 | 0.474 | 0.453 | 0.388 | 0.142 | 0.152 | 0.0969 |
| 0.70 | 3.61 | 2.06 | 1.43 | 1.82 | 0.759 | 0.994 | 0.916 | 0.722 | 0.315 | 0.338 | 0.251 |
| 0.75 | 4.78 | 3.04 | 2.35 | 3.89 | 1.42 | 2.32 | 2.06 | 1.39 | 0.782 | 0.834 | 0.661 |
| 0.80 | 6.19 | 4.43 | 3.8 | 8.66 | 2.64 | 5.78 | 5.09 | 2.62 | 2.28 | 2.41 | 1.64 |
| 0.85 | 8.45 | 6.19 | 5.75 | 20.4 | 4.67 | 14.4 | 13 | 4.69 | 7.69 | 8.01 | 3.35 |

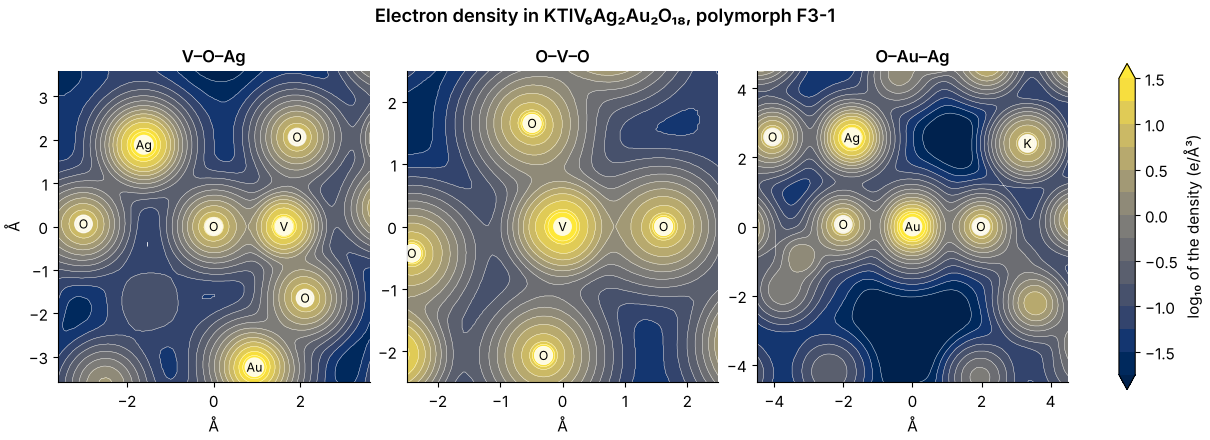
The density of all electrons in planes through V–O–Ag, O–V–O and O–Au–Ag, with contours a quarter of a decade apart. Atoms within 0.35 Å of a plane are labelled.

The electron localisation function, ELF, is near 1 where electrons pair, 0.5 in a uniform gas, and near 0 between closed shells. It was found from the smooth valence orbitals on a grid of 54×60×64 points, so it is only qualitative near a nucleus, and means nothing inside the cores. These are its values along the same lines.

| Share | V–O | Au–O | Ag–O | Ag–Au | Tl–O | Au–Au | Tl–Au | K–O | Tl–Tl | K–Tl | K–K |
| --- | --- | --- | --- | --- | --- | --- | --- | --- | --- | --- | --- |
| 0.25 | 0.72 | 0.60 | 0.61 | 0.55 | 0.16 | 0.52 | 0.29 | 0.87 | 0.41 | 0.78 | 0.81 |
| 0.30 | 0.71 | 0.53 | 0.56 | 0.43 | 0.25 | 0.43 | 0.40 | 0.85 | 0.38 | 0.49 | 0.59 |
| 0.35 | 0.62 | 0.42 | 0.44 | 0.29 | 0.35 | 0.34 | 0.36 | 0.76 | 0.30 | 0.12 | 0.21 |
| 0.40 | 0.47 | 0.30 | 0.28 | 0.19 | 0.34 | 0.24 | 0.25 | 0.44 | 0.15 | 0.01 | 0.03 |
| 0.45 | 0.34 | 0.20 | 0.15 | 0.14 | 0.22 | 0.14 | 0.14 | 0.11 | 0.04 | 0.01 | 0.01 |
| 0.50 | 0.34 | 0.19 | 0.11 | 0.17 | 0.11 | 0.09 | 0.12 | 0.03 | 0.02 | 0.02 | 0.00 |
| 0.55 | 0.47 | 0.30 | 0.18 | 0.25 | 0.10 | 0.13 | 0.21 | 0.07 | 0.04 | 0.08 | 0.01 |
| 0.60 | 0.64 | 0.55 | 0.41 | 0.34 | 0.24 | 0.22 | 0.32 | 0.31 | 0.16 | 0.25 | 0.03 |
| 0.65 | 0.75 | 0.75 | 0.69 | 0.41 | 0.53 | 0.32 | 0.39 | 0.65 | 0.30 | 0.36 | 0.21 |
| 0.70 | 0.79 | 0.82 | 0.82 | 0.48 | 0.77 | 0.42 | 0.44 | 0.81 | 0.38 | 0.41 | 0.59 |
| 0.75 | 0.75 | 0.81 | 0.84 | 0.55 | 0.84 | 0.53 | 0.50 | 0.86 | 0.41 | 0.41 | 0.81 |

| Pair | Mean ELF where the density is least |
| --- | --- |
| V–O | 0.27 |
| Au–O | 0.22 |
| Ag–O | 0.09 |
| Ag–Au | 0.09 |
| Tl–O | 0.08 |
| Au–Au | 0.09 |
| Tl–Au | 0.10 |
| K–O | 0.03 |
| Tl–Tl | 0.02 |
| K–Tl | 0.01 |
| K–K | 0.00 |

Its maxima above 0.6 that lie over 0.45 Å from every nucleus mark bonding pairs, lone pairs, or the closed outer shell of an anion or a cation. One this close to a heavy atom can lie inside its core. In a void with almost no density the function is unreliable. Those over 0.5 Å beyond the nearest atom's covalent radius aren't listed. This is the highest beside each site.

| Nearest site | ELF | Fractional position | Distance (Å) | Next nearest | Its distance (Å) |
| --- | --- | --- | --- | --- | --- |
| O4 | 0.88 | 0.981 0.667 0.703 | 0.65 | V4 | 2.14 |
| O16 | 0.88 | 0.963 0.683 0.016 | 0.59 | V8 | 2.03 |
| K2 | 0.88 | 0.056 0.567 0.859 | 0.69 | O2 | 2.40 |
| K1 | 0.88 | 0.056 0.567 0.516 | 0.71 | O26 | 2.33 |
| O6 | 0.88 | 0.981 0.300 0.594 | 0.62 | V2 | 2.18 |
| O14 | 0.88 | 0.204 0.483 0.047 | 0.57 | V6 | 2.06 |
| O26 | 0.87 | 0.185 0.517 0.391 | 0.60 | K1 | 2.09 |
| O27 | 0.87 | 0.648 0.133 0.141 | 0.59 | V9 | 2.15 |
| O35 | 0.87 | 0.704 0.933 0.438 | 0.59 | V12 | 2.19 |
| O2 | 0.87 | 0.167 0.517 0.703 | 0.64 | K2 | 2.18 |
| O34 | 0.87 | 0.333 0.067 0.266 | 0.60 | Ag3 | 2.05 |
| O11 | 0.87 | 0.685 0.933 0.750 | 0.58 | V4 | 2.19 |
| O10 | 0.87 | 0.333 0.083 0.594 | 0.59 | V2 | 2.03 |
| O30 | 0.87 | 0.981 0.283 0.266 | 0.59 | Ag4 | 2.20 |
| O28 | 0.87 | 0.963 0.667 0.391 | 0.66 | V12 | 1.98 |
| O3 | 0.87 | 0.648 0.133 0.484 | 0.55 | V1 | 2.14 |
| O15 | 0.87 | 0.648 0.133 0.812 | 0.63 | V5 | 2.19 |
| O8 | 0.87 | 0.815 0.433 0.625 | 0.58 | V1 | 2.10 |
| O23 | 0.87 | 0.667 0.933 0.062 | 0.56 | V8 | 2.15 |
| O20 | 0.87 | 0.815 0.450 0.938 | 0.60 | K2 | 2.19 |
| O32 | 0.87 | 0.759 0.517 0.281 | 0.67 | V12 | 1.74 |
| O22 | 0.86 | 0.333 0.067 0.906 | 0.62 | V6 | 2.09 |
| O25 | 0.86 | 0.704 0.583 0.469 | 0.64 | V12 | 2.09 |
| O13 | 0.86 | 0.704 0.600 0.141 | 0.61 | V12 | 2.00 |
| O7 | 0.86 | 0.426 0.350 0.688 | 0.60 | V2 | 1.62 |
| O1 | 0.86 | 0.704 0.600 0.812 | 0.58 | V8 | 1.99 |
| O33 | 0.86 | 0.519 0.533 0.250 | 0.63 | V9 | 1.84 |
| O9 | 0.86 | 0.519 0.533 0.594 | 0.59 | V1 | 1.85 |
| O5 | 0.86 | 0.370 0.333 0.500 | 0.61 | V1 | 1.65 |
| O18 | 0.86 | 0.981 0.283 0.922 | 0.59 | Ag4 | 2.01 |
| O19 | 0.86 | 0.463 0.433 0.047 | 0.61 | V7 | 1.85 |
| O21 | 0.86 | 0.500 0.533 0.922 | 0.64 | V5 | 1.86 |
| O31 | 0.86 | 0.481 0.433 0.391 | 0.63 | V11 | 1.76 |
| O24 | 0.86 | 0.426 0.867 0.188 | 0.59 | Ag1 | 2.03 |
| O17 | 0.86 | 0.370 0.333 0.844 | 0.64 | V5 | 1.56 |
| O29 | 0.86 | 0.370 0.333 0.172 | 0.57 | V9 | 1.59 |
| O12 | 0.86 | 0.352 0.833 0.828 | 0.57 | Ag2 | 2.10 |
| O36 | 0.85 | 0.352 0.817 0.516 | 0.56 | Ag2 | 2.06 |
| V2 | 0.83 | 0.296 0.267 0.641 | 0.50 | O10 | 1.63 |
| V9 | 0.83 | 0.556 0.400 0.219 | 0.53 | O32 | 1.62 |
| V4 | 0.83 | 0.741 0.650 0.672 | 0.53 | O4 | 1.71 |
| V12 | 0.83 | 0.741 0.650 0.328 | 0.48 | O28 | 1.80 |
| V8 | 0.83 | 0.741 0.667 0.000 | 0.47 | O16 | 1.66 |
| V5 | 0.82 | 0.556 0.400 0.891 | 0.50 | O20 | 1.55 |
| V3 | 0.82 | 0.444 0.567 0.766 | 0.51 | O2 | 1.68 |
| V1 | 0.82 | 0.519 0.317 0.516 | 0.47 | O3 | 1.60 |
| V11 | 0.82 | 0.463 0.567 0.438 | 0.52 | O9 | 1.72 |
| V6 | 0.81 | 0.296 0.250 0.969 | 0.48 | O22 | 1.50 |
| V7 | 0.81 | 0.481 0.650 0.109 | 0.47 | O24 | 1.60 |
| V10 | 0.81 | 0.222 0.250 0.328 | 0.48 | O5 | 1.56 |
| Au3 | 0.65 | 0.167 0.917 0.156 | 0.54 | O34 | 1.69 |
| Au4 | 0.65 | 0.167 0.917 0.484 | 0.53 | O10 | 1.69 |
| Au2 | 0.65 | 0.111 0.950 0.797 | 0.52 | O22 | 1.71 |
| Au1 | 0.65 | 0.037 0.617 0.219 | 0.50 | O28 | 1.78 |
| Ag3 | 0.63 | 0.444 0.017 0.422 | 0.52 | O3 | 1.81 |
| Ag4 | 0.63 | 0.889 0.317 0.047 | 0.53 | O18 | 1.84 |
| Ag1 | 0.62 | 0.444 0.017 0.062 | 0.54 | O27 | 1.80 |
| Ag2 | 0.62 | 0.444 0.017 0.734 | 0.54 | O15 | 1.79 |

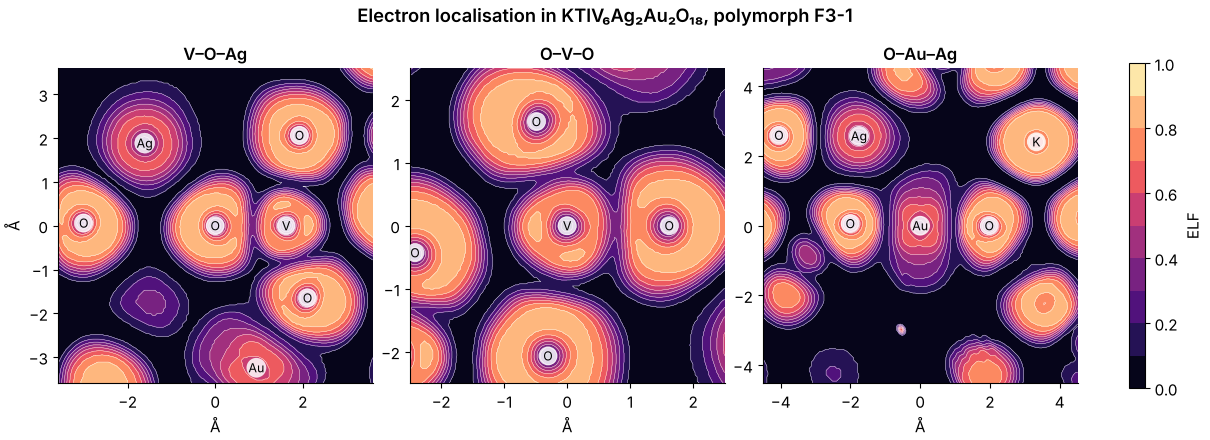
The electron localisation function of the valence electrons in planes through V–O–Ag, O–V–O and O–Au–Ag. Atoms within 0.35 Å of a plane are labelled, and values inside their cores mean nothing. Any specks or ragged edges where the density is low are numerical noise.

VASP averages an electron's electrostatic energy in the smooth density over a small sphere round each nucleus. Between atoms of one element, a lower energy tends to bind the core electrons more tightly. It isn't a core level, which also feels exchange and correlation, and the true shape of the atom's own shells inside its sphere. So calculated core levels can split by more or less. These are VASP's values in eV, with the atoms in order of atomic number.

```
 average (electrostatic) potential at core
       1-120.0734       2-119.9054       3-120.1488       4-120.4983       5-120.0306
       6-120.2991       7-120.0338       8-119.8151       9-120.3402      10-120.5759
      11-120.4317      12-120.3680      13-120.0567      14-120.4704      15-120.1721
      16-120.5971      17-120.0339      18-120.4216      19-120.1212      20-119.8938
      21-120.3481      22-120.8346      23-120.3258      24-120.6214      25-120.0786
      26-120.0599      27-120.3068      28-121.0571      29-120.1067      30-120.3945
      31-120.0479      32-120.0139      33-120.4443      34-120.5473      35-120.5921
      36-120.2960      37 -80.7414      38 -80.7327      39-103.8760      40-104.1821
      41-103.9726      42-104.1527      43-103.8254      44-104.2157      45-104.2100
      46-104.0115      47-103.9688      48-104.1834      49-103.9099      50-104.4453
      51 -93.7102      52 -93.6420      53 -93.7356      54 -94.0069      55 -94.5948
      56 -94.9424      57 -95.0160      58 -95.0668      59 -54.0430      60 -54.0362
```

| Site | Energy at the core (eV) | Below the element's mean (eV) | Madelung potential of the Bader charges (V) | Of the nominal charges (V) |
| --- | --- | --- | --- | --- |
| K1 | -80.741 | 0.00 | -9.08 | -14.08 |
| K2 | -80.733 | 0.00 | -9.16 | -14.28 |
| Tl1 | -54.043 | 0.00 | -7.44 | -15.18 |
| Tl2 | -54.036 | 0.00 | -7.51 | -15.30 |
| V1 | -103.876 | -0.20 | -25.40 | -48.64 |
| V2 | -104.182 | +0.10 | -25.13 | -51.17 |
| V3 | -103.973 | -0.11 | -25.27 | -47.71 |
| V4 | -104.153 | +0.07 | -25.16 | -51.39 |
| V5 | -103.825 | -0.25 | -25.21 | -47.97 |
| V6 | -104.216 | +0.14 | -25.18 | -50.58 |
| V7 | -104.210 | +0.13 | -24.84 | -47.12 |
| V8 | -104.011 | -0.07 | -25.03 | -51.29 |
| V9 | -103.969 | -0.11 | -25.22 | -47.92 |
| V10 | -104.183 | +0.10 | -25.24 | -51.10 |
| V11 | -103.910 | -0.17 | -24.79 | -46.83 |
| V12 | -104.445 | +0.37 | -25.12 | -50.58 |
| Ag1 | -93.710 | -0.06 | -9.72 | -18.77 |
| Ag2 | -93.642 | -0.13 | -9.82 | -19.01 |
| Ag3 | -93.736 | -0.04 | -9.24 | -18.08 |
| Ag4 | -94.007 | +0.23 | -8.87 | -15.36 |
| Au1 | -94.595 | -0.31 | -7.23 | -14.08 |
| Au2 | -94.942 | +0.04 | -6.29 | -16.47 |
| Au3 | -95.016 | +0.11 | -5.93 | -15.83 |
| Au4 | -95.067 | +0.16 | -5.33 | -15.11 |
| O1 | -120.073 | -0.21 | +15.52 | +35.93 |
| O2 | -119.905 | -0.38 | +12.58 | +29.89 |
| O3 | -120.149 | -0.14 | +11.31 | +22.87 |
| O4 | -120.498 | +0.21 | +11.36 | +22.74 |
| O5 | -120.031 | -0.26 | +15.48 | +35.43 |
| O6 | -120.299 | +0.01 | +11.62 | +23.41 |
| O7 | -120.034 | -0.25 | +16.18 | +39.30 |
| O8 | -119.815 | -0.47 | +11.57 | +27.71 |
| O9 | -120.340 | +0.05 | +16.70 | +40.52 |
| O10 | -120.576 | +0.29 | +11.82 | +23.27 |
| O11 | -120.432 | +0.14 | +10.91 | +23.01 |
| O12 | -120.368 | +0.08 | +11.45 | +24.47 |
| O13 | -120.057 | -0.23 | +15.61 | +35.97 |
| O14 | -120.470 | +0.18 | +11.84 | +28.30 |
| O15 | -120.172 | -0.12 | +11.04 | +23.25 |
| O16 | -120.597 | +0.31 | +11.38 | +23.59 |
| O17 | -120.034 | -0.25 | +15.52 | +35.70 |
| O18 | -120.422 | +0.13 | +11.76 | +23.74 |
| O19 | -120.121 | -0.17 | +16.23 | +39.72 |
| O20 | -119.894 | -0.39 | +11.77 | +28.37 |
| O21 | -120.348 | +0.06 | +16.50 | +39.96 |
| O22 | -120.835 | +0.55 | +11.75 | +23.53 |
| O23 | -120.326 | +0.04 | +10.74 | +22.60 |
| O24 | -120.621 | +0.33 | +11.62 | +25.01 |
| O25 | -120.079 | -0.21 | +15.59 | +35.28 |
| O26 | -120.060 | -0.23 | +12.43 | +30.85 |
| O27 | -120.307 | +0.02 | +10.79 | +23.14 |
| O28 | -121.057 | +0.77 | +11.56 | +23.11 |
| O29 | -120.107 | -0.18 | +15.49 | +36.22 |
| O30 | -120.394 | +0.11 | +11.64 | +23.65 |
| O31 | -120.048 | -0.24 | +16.16 | +39.12 |
| O32 | -120.014 | -0.27 | +12.18 | +28.50 |
| O33 | -120.444 | +0.16 | +16.85 | +40.91 |
| O34 | -120.547 | +0.26 | +11.60 | +22.95 |
| O35 | -120.592 | +0.30 | +11.42 | +23.63 |
| O36 | -120.296 | +0.01 | +11.82 | +25.19 |

The Madelung potentials are Ewald sums over point charges at the other nuclei. A higher one binds electrons more tightly, but it leaves out the atom's own charge and the shapes of its neighbours, so it need not follow small shifts. Their energy, E = ½ Σ qV, is -10.22 eV per atom with the Bader charges and -43.79 with the nominal ones.

## Thermal expansion and heat capacity of polymorph F3-1

The phonons here are calculated in the learned interatomic potential that was used for the structure search.

A harmonic crystal doesn't expand. A real one does because its frequencies change with strain, so that straining it can lower the phonons' free energy at the cost of some elastic energy. Two routes are taken. The first expands to first order about the static structure, which gives every direction. The second finds the least of the free energy over several volumes, which also gives the bulk modulus against temperature, but it keeps the static shape of the cell at each volume. Neither includes the change of frequency that the phonons' own amplitudes bring.

### Polymorph F3-1

The structure (P1, 60 atoms) was taken from DFT and relaxed again in the learned potential, since phonons need a structure at rest in the forces that are used. Its volume went from 13.447 to 13.582 Å³ per atom, a change of 1.0%, and the furthest that an atom moved within the cell was 0.076 Å. The conventional cell is then a = 8.424, b = 9.944 and c = 10.735 Å, with α = 111.6°, β = 99.7° and γ = 94.1°.

The force constants come from moving each of the 60 atoms of the primitive cell by ±0.02 Å along three axes, in a supercell of 3180 atoms whose shortest repeat is 37.1 Å. On a mesh of 8×6×6 wave vectors, which avoids Γ, the frequencies reach 29.06 THz and average 10.61 THz. The lowest is 0.12 THz, so none is imaginary.

The mesh's modes are spread as follows, per atom of the crystal. Each mode is divided among the elements by their shares of its kinetic energy.

| Frequency (THz) | All | O | K | V | Ag | Au | Tl |
| --- | --- | --- | --- | --- | --- | --- | --- |
| 0.00 to 0.97 | 0.0588 | 0.0040 | 0.0004 | 0.0033 | 0.0058 | 0.0083 | 0.0370 |
| 0.97 to 1.94 | 0.2480 | 0.0202 | 0.0022 | 0.0141 | 0.0681 | 0.0841 | 0.0593 |
| 1.94 to 2.91 | 0.2102 | 0.0313 | 0.0084 | 0.0208 | 0.0841 | 0.0636 | 0.0019 |
| 2.91 to 3.88 | 0.1900 | 0.0579 | 0.0494 | 0.0368 | 0.0233 | 0.0219 | 0.0007 |
| 3.88 to 4.84 | 0.1700 | 0.0843 | 0.0163 | 0.0551 | 0.0082 | 0.0056 | 0.0004 |
| 4.84 to 5.81 | 0.1792 | 0.1036 | 0.0153 | 0.0530 | 0.0040 | 0.0029 | 0.0003 |
| 5.81 to 6.78 | 0.1586 | 0.1084 | 0.0032 | 0.0428 | 0.0023 | 0.0016 | 0.0002 |
| 6.78 to 7.75 | 0.1928 | 0.1458 | 0.0025 | 0.0416 | 0.0016 | 0.0012 | 0.0001 |
| 7.75 to 8.72 | 0.1044 | 0.0811 | 0.0017 | 0.0203 | 0.0006 | 0.0007 | 0.0000 |
| 8.72 to 9.69 | 0.1024 | 0.0751 | 0.0002 | 0.0253 | 0.0007 | 0.0011 | 0.0000 |
| 9.69 to 10.66 | 0.1257 | 0.0924 | 0.0001 | 0.0314 | 0.0005 | 0.0012 | 0.0000 |
| 10.66 to 11.63 | 0.1376 | 0.1077 | 0.0000 | 0.0291 | 0.0002 | 0.0006 | 0.0000 |
| 11.63 to 12.59 | 0.1515 | 0.1172 | 0.0000 | 0.0331 | 0.0002 | 0.0010 | 0.0000 |
| 12.59 to 13.56 | 0.1336 | 0.0972 | 0.0000 | 0.0350 | 0.0001 | 0.0012 | 0.0000 |
| 13.56 to 14.53 | 0.1314 | 0.0953 | 0.0000 | 0.0342 | 0.0001 | 0.0017 | 0.0000 |
| 14.53 to 15.50 | 0.0773 | 0.0594 | 0.0000 | 0.0165 | 0.0000 | 0.0013 | 0.0000 |
| 15.50 to 16.47 | 0.0398 | 0.0351 | 0.0000 | 0.0038 | 0.0000 | 0.0008 | 0.0000 |
| 16.47 to 17.44 | 0.0104 | 0.0089 | 0.0000 | 0.0015 | 0.0000 | 0.0000 | 0.0000 |
| 17.44 to 18.41 | 0.0100 | 0.0085 | 0.0000 | 0.0014 | 0.0000 | 0.0000 | 0.0000 |
| 18.41 to 19.38 | 0.0200 | 0.0172 | 0.0000 | 0.0026 | 0.0000 | 0.0002 | 0.0000 |
| 19.38 to 20.34 | 0.0307 | 0.0263 | 0.0000 | 0.0042 | 0.0000 | 0.0001 | 0.0000 |
| 20.34 to 21.31 | 0.0340 | 0.0301 | 0.0000 | 0.0039 | 0.0000 | 0.0000 | 0.0000 |
| 21.31 to 22.28 | 0.0635 | 0.0562 | 0.0000 | 0.0073 | 0.0000 | 0.0001 | 0.0000 |
| 22.28 to 23.25 | 0.0501 | 0.0441 | 0.0000 | 0.0059 | 0.0000 | 0.0001 | 0.0000 |
| 23.25 to 24.22 | 0.0553 | 0.0470 | 0.0000 | 0.0082 | 0.0000 | 0.0001 | 0.0000 |
| 24.22 to 25.19 | 0.0359 | 0.0290 | 0.0000 | 0.0068 | 0.0000 | 0.0000 | 0.0000 |
| 25.19 to 26.16 | 0.0454 | 0.0344 | 0.0000 | 0.0109 | 0.0000 | 0.0000 | 0.0000 |
| 26.16 to 27.13 | 0.0950 | 0.0750 | 0.0000 | 0.0200 | 0.0000 | 0.0000 | 0.0000 |
| 27.13 to 28.10 | 0.0922 | 0.0721 | 0.0000 | 0.0201 | 0.0000 | 0.0000 | 0.0000 |
| 28.10 to 29.06 | 0.0461 | 0.0352 | 0.0000 | 0.0109 | 0.0000 | 0.0000 | 0.0000 |

#### Heat capacity and entropy

With x = hν/kT, a mode adds k·x²eˣ/(eˣ − 1)² to the heat capacity, k[x/(eˣ − 1) − ln(1 − e⁻ˣ)] to the entropy, and hν/2 + kT ln(1 − e⁻ˣ) to the free energy. These are averaged over the mesh, and given per atom. The mean square frequency is 175.93 THz², which corresponds to a Debye temperature of (h/k)·√(5⟨ν²⟩/3) = 822 K.

| T (K) | Free energy (meV) | Energy (meV) | Entropy (k) | Cv (k) | Cv (J/(g K)) |
| --- | --- | --- | --- | --- | --- |
| 0 | 65.79 | 65.79 | 0.0000 | 0.0000 | 0.0000 |
| 30 | 65.65 | 66.10 | 0.1738 | 0.3215 | 0.0554 |
| 40 | 65.45 | 66.44 | 0.2857 | 0.4617 | 0.0796 |
| 50 | 65.16 | 66.89 | 0.4030 | 0.5936 | 0.1023 |
| 75 | 63.97 | 68.50 | 0.7017 | 0.8934 | 0.1540 |
| 100 | 62.14 | 70.71 | 0.9955 | 1.1557 | 0.1993 |
| 125 | 59.68 | 73.46 | 1.2785 | 1.3829 | 0.2384 |
| 150 | 56.64 | 76.65 | 1.5483 | 1.5776 | 0.2720 |
| 200 | 48.87 | 84.15 | 2.0468 | 1.8874 | 0.3254 |
| 250 | 39.07 | 92.80 | 2.4940 | 2.1182 | 0.3652 |
| 300 | 27.45 | 102.32 | 2.8963 | 2.2923 | 0.3952 |
| 350 | 14.17 | 112.49 | 3.2600 | 2.4247 | 0.4180 |
| 400 | −0.60 | 123.17 | 3.5907 | 2.5264 | 0.4356 |
| 450 | −16.73 | 134.23 | 3.8930 | 2.6052 | 0.4491 |
| 500 | −34.11 | 145.60 | 4.1709 | 2.6670 | 0.4598 |
| 600 | −72.24 | 168.99 | 4.6655 | 2.7555 | 0.4751 |
| 700 | −114.33 | 193.00 | 5.0950 | 2.8139 | 0.4851 |
| 800 | −159.90 | 217.43 | 5.4735 | 2.8541 | 0.4921 |
| 900 | −208.55 | 242.16 | 5.8114 | 2.8828 | 0.4970 |
| 1000 | −259.97 | 267.10 | 6.1163 | 2.9039 | 0.5007 |

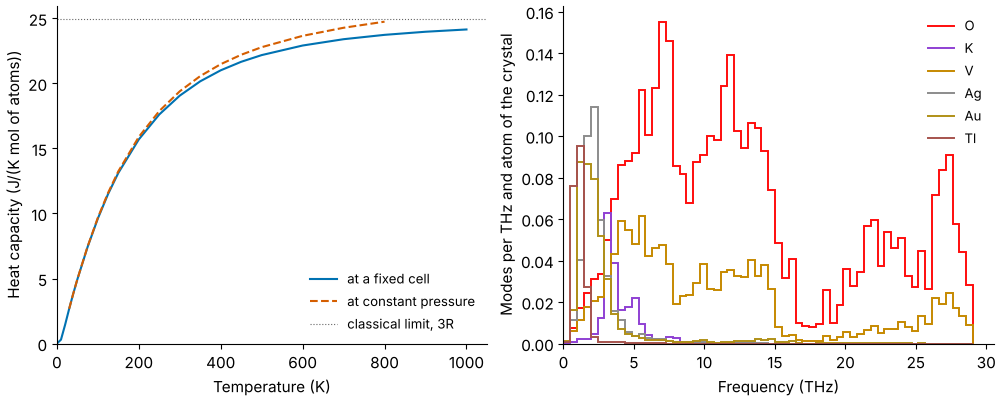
The lattice's heat capacity in F3-1 (left), and the density of the phonons from which it comes, divided among the elements by their shares of each mode's kinetic energy (right). The curve at constant pressure ends before the strain from warming passes 1.7% in the mean or 3% in one direction.

#### Stiffness

The cell was strained by ±0.6% in each of the six Voigt directions, with shears as engineering strains, and its atoms were relaxed each time. x, y and z are the Cartesian axes in which the conventional cell's unit vectors are a = (1.000, 0.000, 0.000), b = (−0.072, 0.997, 0.000), c = (−0.169, −0.382, 0.909). Stresses are in GPa, and positive in tension.

| Strain | xx | yy | zz | yz | xz | xy | Energy (meV/atom) | Largest shift (Å) |
| --- | --- | --- | --- | --- | --- | --- | --- | --- |
| +xx | 0.525 | 0.302 | 0.355 | −0.013 | −0.067 | 0.075 | 0.134 | 0.031 |
| −xx | −0.552 | −0.315 | −0.366 | 0.015 | 0.075 | −0.075 | 0.140 | 0.026 |
| +yy | 0.300 | 0.533 | 0.440 | 0.003 | −0.018 | 0.087 | 0.137 | 0.018 |
| −yy | −0.317 | −0.571 | −0.458 | −0.007 | 0.018 | −0.087 | 0.145 | 0.018 |
| +zz | 0.349 | 0.438 | 0.944 | −0.134 | −0.061 | 0.117 | 0.243 | 0.022 |
| −zz | −0.368 | −0.460 | −0.983 | 0.139 | 0.060 | −0.121 | 0.250 | 0.018 |
| +yz | −0.017 | 0.002 | −0.139 | 0.165 | 0.035 | 0.009 | 0.042 | 0.017 |
| −yz | 0.012 | −0.008 | 0.133 | −0.167 | −0.035 | −0.010 | 0.043 | 0.016 |
| +xz | −0.076 | −0.021 | −0.062 | 0.035 | 0.167 | −0.010 | 0.044 | 0.016 |
| −xz | 0.069 | 0.015 | 0.058 | −0.035 | −0.167 | 0.011 | 0.043 | 0.015 |
| +xy | 0.073 | 0.086 | 0.117 | 0.009 | −0.010 | 0.168 | 0.043 | 0.017 |
| −xy | −0.077 | −0.088 | −0.119 | −0.009 | 0.011 | −0.164 | 0.042 | 0.017 |

Each column of the stiffness is the difference between two such stresses over 0.012. So C₁₁ = (0.525 − (−0.552))/0.012 = 89.7 GPa. Making the matrix symmetric and giving it the relaxed structure's symmetry changes no entry by more than 0.2 GPa.

| C (GPa) | xx | yy | zz | yz | xz | xy |
| --- | --- | --- | --- | --- | --- | --- |
| xx | 89.7 | 51.4 | 59.9 | −2.3 | −12.0 | 12.5 |
| yy | 51.4 | 92.0 | 74.8 | 0.9 | −3.0 | 14.5 |
| zz | 59.9 | 74.8 | 160.5 | −22.7 | −10.0 | 19.7 |
| yz | −2.3 | 0.9 | −22.7 | 27.6 | 5.8 | 1.5 |
| xz | −12.0 | −3.0 | −10.0 | 5.8 | 27.8 | −1.7 |
| xy | 12.5 | 14.5 | 19.7 | 1.5 | −1.7 | 27.7 |

Its least eigenvalue is 16.8 GPa, so it resists every strain. Its inverse is the compliance S, and one over the sum of S's upper left nine entries is the static bulk modulus under even pressure, 62.0 GPa.

#### Grüneisen parameters

The force constants were calculated again in each of the twelve strained cells. A mode with eigenvector e and angular frequency ω then has γᵢ = −⟨e|∂D/∂εᵢ|e⟩/(2ω²) = −∂ln ω/∂εᵢ, where D is the dynamical matrix, and its volume parameter is the mean of γ along x, y and z. The optical modes at Γ are these. Modes within 0.005 THz share their mean. No separate long-range electric term is added to the phonons, so the splitting of longitudinal from transverse optical modes is missing at Γ and rough near it.

| Mode | THz | Mostly | γ xx | γ yy | γ zz | γ volume |
| --- | --- | --- | --- | --- | --- | --- |
| 4 | 0.77 | Tl 87% | 10.86 | 0.79 | 8.77 | 6.81 |
| 5 | 0.89 | Tl 64% | 5.17 | 3.58 | 3.69 | 4.15 |
| 6 | 0.99 | Tl 52% | 4.42 | 0.37 | 2.47 | 2.42 |
| 7 | 1.03 | Au 45% | 1.57 | 5.07 | 0.44 | 2.36 |
| 8 | 1.04 | Au 56% | −1.51 | 0.89 | 3.13 | 0.84 |
| 9 | 1.20 | Tl 87% | 3.00 | 2.12 | 5.03 | 3.38 |
| 10 | 1.38 | Tl 66% | 2.65 | 4.60 | 2.45 | 3.24 |
| 11 | 1.45 | Tl 38% | 2.04 | 2.56 | 0.82 | 1.81 |
| 12 | 1.52 | Ag 52% | 0.96 | 0.86 | 1.64 | 1.15 |
| 13 | 1.59 | Au 42% | 2.56 | 3.35 | 2.04 | 2.65 |
| 14 | 1.64 | Ag 42% | 2.38 | 3.14 | −0.12 | 1.80 |
| 15 | 1.67 | Ag 46% | 1.75 | 1.86 | 0.43 | 1.35 |
| 16 | 1.73 | Ag 60% | 2.07 | 2.08 | 1.55 | 1.90 |
| 17 | 1.86 | Ag 49% | 1.63 | 2.94 | −0.26 | 1.44 |
| 18 | 1.91 | Au 48% | 0.36 | 0.95 | −0.34 | 0.32 |
| 19 | 1.96 | Ag 46% | 1.85 | 2.24 | 0.18 | 1.42 |
| 20 | 2.03 | Au 45% | 0.80 | 3.33 | 0.36 | 1.50 |
| 21 | 2.11 | Au 42% | 0.67 | 2.40 | −0.15 | 0.97 |
| 22 | 2.21 | Ag 63% | 1.37 | 3.95 | 0.40 | 1.91 |
| 23 | 2.23 | Ag 52% | 0.87 | 2.48 | 0.33 | 1.23 |
| 24 | 2.30 | Ag 58% | 1.40 | 1.44 | 0.38 | 1.08 |
| 25 | 2.31 | Ag 31% | 2.23 | 2.26 | 0.60 | 1.69 |
| 26 | 2.33 | Au 39% | 1.08 | 1.72 | 0.92 | 1.24 |
| 27 | 2.48 | Au 40% | 1.68 | 1.57 | 0.67 | 1.31 |
| 28 | 2.54 | Ag 38% | 1.88 | 2.06 | 0.99 | 1.64 |
| 29 | 2.63 | Ag 37% | 1.35 | 2.28 | 1.35 | 1.66 |
| 30 | 2.72 | Au 53% | 1.53 | 1.33 | 1.29 | 1.38 |
| 31 | 2.87 | O 29% | 1.44 | 1.60 | 0.85 | 1.30 |
| 32 | 2.97 | K 47% | 1.17 | 2.27 | 1.80 | 1.75 |
| 33 | 3.05 | O 27% | 1.75 | 1.83 | 1.47 | 1.68 |
| 34 | 3.10 | V 32% | 0.75 | 1.69 | 1.09 | 1.18 |
| 35 | 3.20 | K 50% | 1.88 | 2.12 | 3.18 | 2.39 |
| 36 | 3.24 | O 31% | 0.78 | 0.94 | 0.73 | 0.81 |
| 37 | 3.30 | K 30% | 0.29 | 2.01 | 0.67 | 0.99 |
| 38 | 3.40 | O 41% | 1.80 | 3.46 | 1.43 | 2.23 |
| 39 | 3.43 | O 32% | 1.31 | 1.98 | 1.34 | 1.55 |
| 40 | 3.46 | K 51% | 2.04 | 2.42 | 3.04 | 2.50 |
| 41 | 3.57 | K 29% | 1.48 | 2.46 | 2.03 | 1.99 |
| 42 | 3.69 | O 36% | 1.16 | 4.06 | 1.64 | 2.29 |
| 43 | 3.86 | O 42% | 1.09 | 1.90 | 0.82 | 1.27 |
| 44 | 3.93 | O 51% | 1.18 | 2.55 | 0.66 | 1.46 |
| 45 | 4.00 | O 36% | 1.38 | 3.91 | 1.59 | 2.29 |
| 46 | 4.19 | O 64% | 1.32 | 1.58 | 0.39 | 1.10 |
| 47 | 4.28 | O 50% | 1.60 | 3.64 | 0.81 | 2.02 |
| 48 | 4.45 | O 51% | 1.55 | 1.82 | 1.59 | 1.66 |
| 49 | 4.49 | O 46% | 1.64 | 1.10 | 1.84 | 1.53 |
| 50 | 4.53 | O 51% | 1.13 | 1.62 | 0.49 | 1.08 |
| 51 | 4.61 | O 60% | 1.00 | 1.23 | 0.85 | 1.03 |
| 52 | 4.72 | O 67% | 1.26 | 1.83 | 0.51 | 1.20 |
| 53 | 4.77 | O 48% | 1.66 | 2.53 | 0.79 | 1.66 |
| 54 | 4.86 | O 51% | 1.70 | 1.74 | 0.28 | 1.24 |
| 55 | 4.96 | O 40% | 2.81 | 2.00 | 1.28 | 2.03 |
| 56 | 5.08 | O 50% | 2.13 | 1.58 | 0.51 | 1.41 |
| 57 | 5.10 | O 48% | 1.88 | 2.06 | 0.56 | 1.50 |
| 58 | 5.32 | O 64% | 0.96 | 1.23 | 0.69 | 0.96 |
| 59 | 5.43 | O 55% | 1.37 | 1.44 | 0.20 | 1.00 |
| 60 | 5.48 | O 61% | 1.32 | 1.88 | 0.48 | 1.22 |
| 61 | 5.51 | O 52% | 1.49 | 1.37 | 1.11 | 1.32 |
| 62 | 5.58 | O 60% | 1.19 | 1.39 | 0.40 | 0.99 |
| 63 | 5.62 | V 51% | 0.84 | 1.47 | 1.75 | 1.35 |
| 64 | 5.76 | O 67% | 1.07 | 1.48 | 0.01 | 0.85 |
| 65 | 5.95 | O 68% | 1.32 | 1.10 | 0.19 | 0.87 |
| 66 | 6.08 | O 74% | 1.13 | 0.79 | 0.24 | 0.72 |
| 67 | 6.23 | O 70% | 1.39 | 1.16 | 0.06 | 0.87 |
| 68 | 6.34 | O 60% | 1.11 | 1.10 | −0.26 | 0.65 |
| 69 | 6.41 | O 69% | 1.20 | 1.22 | 0.29 | 0.90 |
| 70 | 6.43 | O 80% | 0.53 | 0.77 | 0.80 | 0.70 |
| 71 | 6.59 | O 69% | 1.08 | 0.69 | 0.85 | 0.87 |
| 72 | 6.63 | O 78% | 1.02 | 1.18 | 0.44 | 0.88 |
| 73 | 6.73 | O 74% | 0.72 | 0.83 | 0.39 | 0.65 |
| 74 | 6.77 | O 70% | 1.08 | 0.90 | −0.03 | 0.65 |
| 75 | 6.82 | O 76% | 0.97 | 1.09 | 0.75 | 0.94 |
| 76 | 6.95 | O 72% | 0.89 | 0.72 | 0.11 | 0.57 |
| 77 | 6.99 | O 81% | 0.90 | 0.99 | 0.39 | 0.76 |
| 78 | 7.11 | O 70% | 1.42 | 0.77 | 0.04 | 0.74 |
| 79 | 7.20 | O 76% | 0.96 | 0.61 | 0.65 | 0.74 |
| 80 | 7.27 | O 78% | 0.98 | 0.85 | 0.37 | 0.74 |
| 81 | 7.39 | O 78% | 0.39 | 0.22 | 0.38 | 0.33 |
| 82 | 7.45 | O 79% | 1.17 | 0.94 | 0.23 | 0.78 |
| 83 | 7.50 | O 80% | 1.36 | 0.47 | 0.48 | 0.77 |
| 84 | 7.62 | O 69% | 1.04 | 0.72 | 0.58 | 0.78 |
| 85 | 7.69 | O 70% | 1.07 | 1.09 | 0.85 | 1.00 |
| 86 | 7.78 | O 82% | 1.05 | 0.54 | 1.13 | 0.91 |
| 87 | 7.94 | O 75% | 1.57 | 0.71 | 1.38 | 1.22 |
| 88 | 8.16 | O 88% | 0.41 | −0.01 | 0.63 | 0.35 |
| 89 | 8.30 | O 84% | 1.04 | 0.63 | 1.06 | 0.91 |
| 90 | 8.45 | O 75% | 0.82 | 0.65 | 0.90 | 0.79 |
| 91 | 8.54 | O 82% | 0.70 | 0.42 | 0.85 | 0.66 |
| 92 | 8.77 | O 79% | 0.09 | 0.24 | 0.81 | 0.38 |
| 93 | 8.96 | O 81% | 0.80 | 0.41 | 0.36 | 0.52 |
| 94 | 9.08 | O 85% | 0.97 | 1.08 | 0.22 | 0.76 |
| 95 | 9.24 | O 75% | 0.84 | 0.51 | 0.29 | 0.55 |
| 96 | 9.39 | O 79% | 0.66 | 0.65 | −0.22 | 0.37 |
| 97 | 9.49 | O 73% | 0.32 | 0.48 | 0.11 | 0.30 |
| 98 | 9.77 | O 62% | 0.58 | 0.48 | 0.42 | 0.49 |
| 99 | 9.84 | O 67% | 0.39 | 0.34 | 0.24 | 0.32 |
| 100 | 10.11 | O 75% | 0.93 | 0.36 | 0.39 | 0.56 |
| 101 | 10.30 | O 85% | 0.58 | 0.36 | 0.09 | 0.34 |
| 102 | 10.37 | O 93% | 0.48 | 0.30 | −0.35 | 0.14 |
| 103 | 10.46 | O 90% | 0.56 | 0.65 | 0.15 | 0.45 |
| 104 | 10.69 | O 79% | 0.29 | 0.55 | 0.13 | 0.32 |
| 105 | 10.76 | O 69% | 0.70 | 0.51 | 1.21 | 0.81 |
| 106 | 10.90 | O 87% | 0.41 | 0.29 | −0.10 | 0.20 |
| 107 | 11.04 | O 91% | 0.38 | 0.60 | 0.03 | 0.34 |
| 108 | 11.30 | O 77% | 0.35 | 0.77 | 1.03 | 0.72 |
| 109 | 11.37 | O 83% | 0.73 | 0.61 | 0.38 | 0.57 |
| 110 | 11.42 | O 85% | 0.58 | 0.68 | 0.78 | 0.68 |
| 111 | 11.56 | O 86% | 0.36 | 0.77 | 0.66 | 0.60 |
| 112 | 11.64 | O 81% | 0.37 | 0.66 | 0.75 | 0.59 |
| 113 | 11.74 | O 68% | 0.36 | 0.57 | 0.68 | 0.53 |
| 114 | 11.81 | O 75% | 0.54 | 0.53 | 0.94 | 0.67 |
| 115 | 11.83 | O 66% | 0.25 | 0.74 | 1.18 | 0.72 |
| 116 | 11.92 | O 68% | 0.39 | 0.43 | 0.96 | 0.60 |
| 117 | 12.17 | O 62% | 0.54 | 0.69 | 1.07 | 0.77 |
| 118 | 12.27 | O 59% | 0.35 | 0.42 | 0.87 | 0.55 |
| 119 | 12.28 | O 84% | 0.38 | 0.36 | 0.27 | 0.34 |
| 120 | 12.35 | O 64% | 0.43 | 0.39 | 0.48 | 0.43 |
| 121 | 12.45 | O 77% | 0.50 | 0.47 | 0.49 | 0.49 |
| 122 | 12.59 | V 52% | 0.38 | 0.41 | 1.08 | 0.62 |
| 123 | 12.67 | O 66% | 0.48 | 0.42 | 0.53 | 0.48 |
| 124 | 12.72 | O 60% | 0.55 | 0.57 | 0.80 | 0.64 |
| 125 | 12.75 | O 61% | 0.45 | 0.20 | 0.44 | 0.36 |
| 126 | 12.95 | O 71% | 0.50 | 0.56 | 0.67 | 0.58 |
| 127 | 13.09 | O 67% | 0.60 | 0.75 | 0.74 | 0.70 |
| 128 | 13.16 | O 55% | 0.50 | 0.43 | 0.66 | 0.53 |
| 129 | 13.36 | O 68% | 0.38 | 0.28 | 0.43 | 0.36 |
| 130 | 13.40 | O 75% | 0.47 | 0.50 | 0.30 | 0.42 |
| 131 | 13.56 | O 73% | 0.67 | 0.60 | 0.76 | 0.68 |
| 132 | 13.65 | O 84% | 0.84 | 0.65 | 0.47 | 0.65 |
| 133 | 13.86 | O 88% | 0.58 | 0.43 | 0.69 | 0.57 |
| 134 | 13.94 | O 79% | 0.62 | 0.40 | 0.66 | 0.56 |
| 135 | 14.11 | O 60% | 0.65 | 0.49 | 0.67 | 0.61 |
| 136 | 14.22 | O 77% | 0.67 | 0.59 | 0.53 | 0.60 |
| 137 | 14.31 | O 77% | 0.83 | 0.64 | 0.86 | 0.78 |
| 138 | 14.46 | O 85% | 0.26 | 0.27 | 0.73 | 0.42 |
| 139 | 14.54 | O 77% | 0.75 | 0.67 | 0.59 | 0.67 |
| 140 | 14.78 | O 81% | 0.63 | 0.40 | 0.20 | 0.41 |
| 141 | 14.89 | O 85% | 1.01 | 1.20 | 3.08 | 1.76 |
| 142 | 14.98 | O 85% | 0.72 | 0.65 | 1.20 | 0.86 |
| 143 | 15.35 | O 83% | 0.67 | 0.47 | 0.76 | 0.63 |
| 144 | 15.62 | O 87% | 0.89 | 0.90 | 1.66 | 1.15 |
| 145 | 16.07 | O 88% | 1.06 | 0.98 | 1.77 | 1.27 |
| 146 | 16.30 | O 88% | 0.70 | 0.33 | 0.31 | 0.45 |
| 147 | 18.83 | O 89% | 1.50 | 0.76 | 1.61 | 1.29 |
| 148 | 19.95 | O 85% | 0.55 | 0.34 | 1.65 | 0.85 |
| 149 | 20.10 | O 91% | 0.62 | 0.52 | 2.36 | 1.17 |
| 150 | 20.51 | O 89% | 0.55 | 0.53 | 2.00 | 1.03 |
| 151 | 21.14 | O 86% | 0.33 | 0.39 | 1.66 | 0.79 |
| 152 | 21.38 | O 89% | 0.49 | 0.60 | 1.78 | 0.95 |
| 153 | 21.58 | O 93% | 0.57 | 0.81 | 2.24 | 1.20 |
| 154 | 21.82 | O 86% | 0.47 | 0.45 | 1.69 | 0.87 |
| 155 | 22.15 | O 86% | 0.49 | 0.56 | 1.72 | 0.92 |
| 156 | 22.40 | O 87% | 0.27 | 0.34 | 0.98 | 0.53 |
| 157 | 22.78 | O 87% | 0.45 | 0.62 | 1.64 | 0.90 |
| 158 | 23.07 | O 89% | 0.45 | 0.51 | 1.69 | 0.88 |
| 159 | 23.56 | O 87% | 0.29 | 0.33 | 1.28 | 0.63 |
| 160 | 23.78 | O 82% | 0.38 | 0.32 | 1.11 | 0.60 |
| 161 | 24.13 | O 84% | 0.33 | 0.32 | 1.06 | 0.57 |
| 162 | 24.20 | O 80% | 0.28 | 0.35 | 0.77 | 0.47 |
| 163 | 24.60 | O 82% | 0.12 | 0.27 | 0.50 | 0.30 |
| 164 | 25.12 | O 81% | 0.19 | 0.36 | 0.84 | 0.46 |
| 165 | 25.47 | O 76% | 0.29 | 0.08 | 0.61 | 0.33 |
| 166 | 25.83 | O 73% | 0.29 | 0.25 | 0.43 | 0.32 |
| 167 | 26.18 | O 73% | 0.24 | 0.20 | 0.35 | 0.26 |
| 168 | 26.41 | O 75% | 0.16 | 0.26 | 0.23 | 0.22 |
| 169 | 26.53 | O 80% | 0.17 | 0.14 | 0.36 | 0.22 |
| 170 | 26.83 | O 79% | 0.16 | 0.16 | 0.28 | 0.20 |
| 171 | 26.89 | O 81% | 0.09 | 0.18 | 0.27 | 0.18 |
| 172 | 27.04 | O 82% | 0.14 | 0.15 | 0.31 | 0.20 |
| 173 | 27.17 | O 80% | 0.10 | 0.15 | 0.29 | 0.18 |
| 174 | 27.29 | O 80% | 0.10 | 0.19 | 0.25 | 0.18 |
| 175 | 27.45 | O 79% | 0.14 | 0.21 | 0.35 | 0.23 |
| 176 | 27.50 | O 78% | 0.03 | 0.15 | 0.25 | 0.15 |
| 177 | 27.92 | O 77% | −0.02 | 0.07 | 0.19 | 0.08 |
| 178 | 28.06 | O 78% | 0.06 | 0.10 | 0.23 | 0.13 |
| 179 | 28.44 | O 77% | 0.00 | 0.15 | 0.23 | 0.13 |
| 180 | 28.86 | O 76% | 0.01 | 0.15 | 0.20 | 0.12 |

Over the whole mesh, with the branches numbered by frequency at each wave vector:

| Branch | Range (THz) | Mean γ | Its standard deviation | Heat capacity at 300 K (k) | Mostly |
| --- | --- | --- | --- | --- | --- |
| 1 | 0.12 to 0.78 | 5.12 | 1.59 | 0.999 | Tl 71% |
| 2 | 0.27 to 0.92 | 2.97 | 0.80 | 0.999 | Tl 57% |
| 3 | 0.48 to 0.97 | 3.23 | 1.07 | 0.998 | Tl 65% |
| 4 | 0.78 to 1.04 | 2.93 | 0.77 | 0.998 | Tl 43% |
| 5 | 0.90 to 1.12 | 2.46 | 0.69 | 0.998 | Au 45% |
| 6 | 0.99 to 1.19 | 2.07 | 0.56 | 0.997 | Au 39% |
| 7 | 1.03 to 1.24 | 2.02 | 0.64 | 0.997 | Au 38% |
| 8 | 1.04 to 1.30 | 2.20 | 0.73 | 0.997 | Tl 46% |
| 9 | 1.20 to 1.37 | 1.82 | 0.59 | 0.996 | Au 35% |
| 10 | 1.33 to 1.41 | 2.24 | 0.44 | 0.996 | Tl 47% |
| 11 | 1.38 to 1.48 | 1.99 | 0.38 | 0.996 | Tl 44% |
| 12 | 1.43 to 1.57 | 1.81 | 0.39 | 0.995 | Ag 29% |
| 13 | 1.51 to 1.64 | 1.60 | 0.30 | 0.995 | Ag 37% |
| 14 | 1.56 to 1.71 | 1.71 | 0.32 | 0.994 | Ag 41% |
| 15 | 1.64 to 1.76 | 1.79 | 0.39 | 0.994 | Ag 47% |
| 16 | 1.72 to 1.80 | 1.51 | 0.27 | 0.993 | Ag 41% |
| 17 | 1.77 to 1.87 | 1.42 | 0.28 | 0.993 | Ag 39% |
| 18 | 1.80 to 1.92 | 1.45 | 0.28 | 0.993 | Ag 40% |
| 19 | 1.88 to 2.02 | 1.39 | 0.19 | 0.992 | Ag 38% |
| 20 | 1.97 to 2.09 | 1.31 | 0.27 | 0.991 | Ag 41% |
| 21 | 2.03 to 2.16 | 1.33 | 0.25 | 0.991 | Ag 44% |
| 22 | 2.10 to 2.20 | 1.43 | 0.26 | 0.990 | Ag 50% |
| 23 | 2.16 to 2.24 | 1.40 | 0.22 | 0.990 | Ag 49% |
| 24 | 2.21 to 2.30 | 1.35 | 0.32 | 0.989 | Ag 45% |
| 25 | 2.25 to 2.38 | 1.35 | 0.18 | 0.989 | Ag 48% |
| 26 | 2.34 to 2.45 | 1.44 | 0.24 | 0.988 | Ag 45% |
| 27 | 2.41 to 2.59 | 1.47 | 0.26 | 0.987 | Ag 40% |
| 28 | 2.52 to 2.69 | 1.43 | 0.25 | 0.986 | Ag 34% |
| 29 | 2.61 to 2.75 | 1.33 | 0.19 | 0.985 | Au 34% |
| 30 | 2.69 to 2.82 | 1.34 | 0.13 | 0.984 | Au 35% |
| 31 | 2.74 to 2.94 | 1.40 | 0.21 | 0.983 | Ag 26% |
| 32 | 2.86 to 3.02 | 1.42 | 0.23 | 0.982 | K 28% |
| 33 | 2.94 to 3.09 | 1.42 | 0.38 | 0.981 | K 28% |
| 34 | 3.04 to 3.20 | 1.47 | 0.31 | 0.980 | K 31% |
| 35 | 3.08 to 3.27 | 1.60 | 0.53 | 0.979 | K 31% |
| 36 | 3.17 to 3.32 | 1.59 | 0.36 | 0.978 | K 32% |
| 37 | 3.28 to 3.45 | 1.55 | 0.35 | 0.976 | O 29% |
| 38 | 3.34 to 3.51 | 1.61 | 0.35 | 0.975 | O 32% |
| 39 | 3.39 to 3.61 | 1.75 | 0.31 | 0.974 | O 36% |
| 40 | 3.48 to 3.68 | 1.71 | 0.24 | 0.973 | O 39% |
| 41 | 3.56 to 3.78 | 1.81 | 0.28 | 0.972 | O 40% |
| 42 | 3.65 to 3.84 | 1.94 | 0.23 | 0.970 | O 40% |
| 43 | 3.73 to 3.97 | 1.74 | 0.30 | 0.969 | O 44% |
| 44 | 3.90 to 4.03 | 1.80 | 0.28 | 0.967 | O 47% |
| 45 | 3.96 to 4.09 | 1.82 | 0.24 | 0.966 | O 47% |
| 46 | 4.05 to 4.22 | 1.74 | 0.33 | 0.964 | O 51% |
| 47 | 4.16 to 4.33 | 1.91 | 0.24 | 0.963 | O 48% |
| 48 | 4.24 to 4.47 | 1.69 | 0.28 | 0.961 | O 50% |
| 49 | 4.36 to 4.55 | 1.47 | 0.22 | 0.959 | O 52% |
| 50 | 4.47 to 4.66 | 1.37 | 0.19 | 0.957 | O 52% |
| 51 | 4.54 to 4.75 | 1.36 | 0.19 | 0.956 | O 52% |
| 52 | 4.61 to 4.83 | 1.40 | 0.19 | 0.954 | O 49% |
| 53 | 4.72 to 4.96 | 1.36 | 0.14 | 0.952 | O 53% |
| 54 | 4.79 to 5.04 | 1.29 | 0.16 | 0.950 | O 54% |
| 55 | 4.87 to 5.10 | 1.33 | 0.21 | 0.948 | O 53% |
| 56 | 5.00 to 5.23 | 1.29 | 0.22 | 0.946 | O 52% |
| 57 | 5.10 to 5.35 | 1.20 | 0.17 | 0.944 | O 56% |
| 58 | 5.21 to 5.42 | 1.16 | 0.14 | 0.942 | O 58% |
| 59 | 5.36 to 5.54 | 1.02 | 0.14 | 0.939 | O 59% |
| 60 | 5.43 to 5.61 | 1.02 | 0.18 | 0.938 | O 61% |
| 61 | 5.50 to 5.71 | 1.04 | 0.16 | 0.935 | O 63% |
| 62 | 5.56 to 5.80 | 1.05 | 0.16 | 0.934 | O 61% |
| 63 | 5.65 to 5.86 | 0.99 | 0.15 | 0.933 | O 62% |
| 64 | 5.71 to 5.93 | 0.99 | 0.12 | 0.931 | O 63% |
| 65 | 5.86 to 6.01 | 0.82 | 0.14 | 0.928 | O 67% |
| 66 | 5.99 to 6.19 | 0.83 | 0.11 | 0.925 | O 66% |
| 67 | 6.08 to 6.24 | 0.87 | 0.10 | 0.922 | O 66% |
| 68 | 6.15 to 6.33 | 0.83 | 0.11 | 0.920 | O 66% |
| 69 | 6.30 to 6.50 | 0.80 | 0.09 | 0.917 | O 69% |
| 70 | 6.43 to 6.56 | 0.81 | 0.13 | 0.915 | O 69% |
| 71 | 6.50 to 6.64 | 0.84 | 0.11 | 0.913 | O 68% |
| 72 | 6.60 to 6.77 | 0.86 | 0.11 | 0.910 | O 74% |
| 73 | 6.69 to 6.82 | 0.83 | 0.13 | 0.908 | O 72% |
| 74 | 6.76 to 6.86 | 0.72 | 0.12 | 0.906 | O 74% |
| 75 | 6.83 to 6.95 | 0.76 | 0.08 | 0.905 | O 73% |
| 76 | 6.91 to 7.00 | 0.81 | 0.07 | 0.903 | O 72% |
| 77 | 6.98 to 7.06 | 0.75 | 0.08 | 0.901 | O 74% |
| 78 | 7.05 to 7.17 | 0.76 | 0.09 | 0.899 | O 76% |
| 79 | 7.17 to 7.29 | 0.76 | 0.08 | 0.896 | O 77% |
| 80 | 7.26 to 7.43 | 0.79 | 0.11 | 0.893 | O 78% |
| 81 | 7.31 to 7.48 | 0.83 | 0.12 | 0.891 | O 78% |
| 82 | 7.42 to 7.61 | 0.75 | 0.09 | 0.888 | O 78% |
| 83 | 7.50 to 7.67 | 0.78 | 0.15 | 0.886 | O 76% |
| 84 | 7.54 to 7.77 | 0.84 | 0.11 | 0.883 | O 75% |
| 85 | 7.64 to 7.82 | 0.90 | 0.11 | 0.881 | O 76% |
| 86 | 7.79 to 7.92 | 0.92 | 0.09 | 0.878 | O 78% |
| 87 | 7.94 to 8.07 | 1.00 | 0.09 | 0.874 | O 78% |
| 88 | 8.05 to 8.35 | 0.57 | 0.23 | 0.868 | O 82% |
| 89 | 8.21 to 8.46 | 0.50 | 0.15 | 0.864 | O 80% |
| 90 | 8.38 to 8.70 | 0.71 | 0.10 | 0.858 | O 71% |
| 91 | 8.54 to 8.96 | 0.67 | 0.11 | 0.853 | O 72% |
| 92 | 8.66 to 9.04 | 0.65 | 0.10 | 0.848 | O 74% |
| 93 | 8.88 to 9.13 | 0.59 | 0.14 | 0.843 | O 71% |
| 94 | 9.04 to 9.32 | 0.58 | 0.08 | 0.837 | O 76% |
| 95 | 9.24 to 9.48 | 0.57 | 0.10 | 0.832 | O 73% |
| 96 | 9.39 to 9.59 | 0.49 | 0.09 | 0.828 | O 74% |
| 97 | 9.48 to 9.74 | 0.48 | 0.11 | 0.824 | O 75% |
| 98 | 9.72 to 9.85 | 0.48 | 0.07 | 0.819 | O 69% |
| 99 | 9.80 to 9.95 | 0.47 | 0.11 | 0.816 | O 67% |
| 100 | 9.90 to 10.17 | 0.40 | 0.09 | 0.811 | O 70% |
| 101 | 10.01 to 10.30 | 0.41 | 0.08 | 0.806 | O 75% |
| 102 | 10.12 to 10.48 | 0.43 | 0.16 | 0.802 | O 79% |
| 103 | 10.25 to 10.52 | 0.40 | 0.12 | 0.797 | O 80% |
| 104 | 10.35 to 10.71 | 0.47 | 0.18 | 0.792 | O 74% |
| 105 | 10.47 to 10.84 | 0.54 | 0.22 | 0.789 | O 76% |
| 106 | 10.60 to 10.93 | 0.46 | 0.21 | 0.785 | O 73% |
| 107 | 10.72 to 11.03 | 0.32 | 0.05 | 0.781 | O 83% |
| 108 | 10.92 to 11.27 | 0.48 | 0.26 | 0.775 | O 82% |
| 109 | 10.98 to 11.41 | 0.50 | 0.13 | 0.769 | O 77% |
| 110 | 11.13 to 11.46 | 0.51 | 0.13 | 0.766 | O 75% |
| 111 | 11.39 to 11.57 | 0.54 | 0.08 | 0.761 | O 80% |
| 112 | 11.45 to 11.67 | 0.58 | 0.07 | 0.759 | O 77% |
| 113 | 11.52 to 11.72 | 0.53 | 0.07 | 0.757 | O 79% |
| 114 | 11.59 to 11.79 | 0.56 | 0.07 | 0.753 | O 79% |
| 115 | 11.71 to 11.90 | 0.50 | 0.10 | 0.749 | O 79% |
| 116 | 11.79 to 11.94 | 0.48 | 0.11 | 0.747 | O 79% |
| 117 | 11.88 to 12.15 | 0.54 | 0.19 | 0.742 | O 74% |
| 118 | 11.94 to 12.25 | 0.45 | 0.11 | 0.740 | O 79% |
| 119 | 12.05 to 12.31 | 0.41 | 0.04 | 0.736 | O 78% |
| 120 | 12.27 to 12.43 | 0.46 | 0.05 | 0.731 | O 73% |
| 121 | 12.40 to 12.52 | 0.49 | 0.06 | 0.726 | O 80% |
| 122 | 12.52 to 12.65 | 0.53 | 0.06 | 0.721 | O 77% |
| 123 | 12.61 to 12.79 | 0.45 | 0.06 | 0.716 | O 75% |
| 124 | 12.75 to 12.95 | 0.42 | 0.06 | 0.712 | O 77% |
| 125 | 12.83 to 13.04 | 0.60 | 0.08 | 0.707 | O 73% |
| 126 | 12.96 to 13.18 | 0.51 | 0.10 | 0.703 | O 71% |
| 127 | 13.06 to 13.29 | 0.51 | 0.10 | 0.700 | O 72% |
| 128 | 13.13 to 13.36 | 0.64 | 0.11 | 0.696 | O 66% |
| 129 | 13.29 to 13.53 | 0.55 | 0.07 | 0.691 | O 77% |
| 130 | 13.37 to 13.63 | 0.58 | 0.08 | 0.688 | O 70% |
| 131 | 13.57 to 13.73 | 0.63 | 0.06 | 0.682 | O 73% |
| 132 | 13.65 to 13.85 | 0.60 | 0.08 | 0.678 | O 73% |
| 133 | 13.79 to 13.93 | 0.52 | 0.08 | 0.674 | O 79% |
| 134 | 13.96 to 14.09 | 0.52 | 0.06 | 0.669 | O 75% |
| 135 | 14.10 to 14.21 | 0.49 | 0.13 | 0.663 | O 73% |
| 136 | 14.19 to 14.32 | 0.61 | 0.08 | 0.659 | O 68% |
| 137 | 14.31 to 14.50 | 0.75 | 0.12 | 0.655 | O 65% |
| 138 | 14.41 to 14.71 | 0.63 | 0.11 | 0.649 | O 72% |
| 139 | 14.49 to 14.79 | 0.71 | 0.05 | 0.646 | O 68% |
| 140 | 14.77 to 14.96 | 0.54 | 0.10 | 0.637 | O 77% |
| 141 | 14.91 to 15.14 | 0.87 | 0.37 | 0.632 | O 79% |
| 142 | 15.05 to 15.33 | 0.78 | 0.35 | 0.623 | O 86% |
| 143 | 15.34 to 15.86 | 0.63 | 0.17 | 0.609 | O 87% |
| 144 | 15.67 to 16.21 | 0.95 | 0.30 | 0.594 | O 88% |
| 145 | 16.13 to 17.60 | 1.34 | 0.27 | 0.570 | O 87% |
| 146 | 16.32 to 18.77 | 1.20 | 0.44 | 0.543 | O 86% |
| 147 | 18.37 to 19.69 | 1.32 | 0.06 | 0.494 | O 86% |
| 148 | 18.91 to 20.27 | 1.09 | 0.13 | 0.464 | O 85% |
| 149 | 20.02 to 20.51 | 0.95 | 0.11 | 0.447 | O 87% |
| 150 | 20.46 to 21.06 | 1.03 | 0.07 | 0.432 | O 89% |
| 151 | 20.86 to 21.37 | 0.91 | 0.09 | 0.417 | O 88% |
| 152 | 21.29 to 21.60 | 0.87 | 0.05 | 0.408 | O 88% |
| 153 | 21.59 to 21.90 | 1.07 | 0.11 | 0.398 | O 91% |
| 154 | 21.79 to 22.09 | 0.95 | 0.09 | 0.393 | O 88% |
| 155 | 21.97 to 22.46 | 0.89 | 0.07 | 0.384 | O 86% |
| 156 | 22.43 to 22.82 | 0.86 | 0.15 | 0.370 | O 88% |
| 157 | 22.69 to 23.00 | 0.86 | 0.09 | 0.364 | O 88% |
| 158 | 22.90 to 23.38 | 0.60 | 0.16 | 0.355 | O 87% |
| 159 | 23.40 to 23.57 | 0.70 | 0.07 | 0.345 | O 87% |
| 160 | 23.62 to 23.92 | 0.71 | 0.04 | 0.338 | O 86% |
| 161 | 23.93 to 24.18 | 0.47 | 0.05 | 0.330 | O 82% |
| 162 | 24.19 to 24.43 | 0.40 | 0.05 | 0.323 | O 79% |
| 163 | 24.58 to 24.92 | 0.38 | 0.04 | 0.311 | O 82% |
| 164 | 25.12 to 25.39 | 0.46 | 0.02 | 0.298 | O 81% |
| 165 | 25.35 to 25.76 | 0.30 | 0.02 | 0.290 | O 74% |
| 166 | 25.67 to 26.02 | 0.29 | 0.02 | 0.283 | O 74% |
| 167 | 26.18 to 26.29 | 0.27 | 0.02 | 0.273 | O 73% |
| 168 | 26.40 to 26.54 | 0.21 | 0.04 | 0.267 | O 78% |
| 169 | 26.52 to 26.71 | 0.16 | 0.05 | 0.264 | O 79% |
| 170 | 26.79 to 26.92 | 0.22 | 0.03 | 0.258 | O 81% |
| 171 | 26.89 to 27.04 | 0.20 | 0.02 | 0.256 | O 83% |
| 172 | 27.02 to 27.16 | 0.17 | 0.02 | 0.253 | O 81% |
| 173 | 27.16 to 27.31 | 0.20 | 0.03 | 0.250 | O 80% |
| 174 | 27.29 to 27.43 | 0.19 | 0.04 | 0.247 | O 78% |
| 175 | 27.34 to 27.62 | 0.17 | 0.03 | 0.244 | O 77% |
| 176 | 27.55 to 28.00 | 0.16 | 0.03 | 0.239 | O 77% |
| 177 | 27.89 to 28.08 | 0.12 | 0.03 | 0.233 | O 77% |
| 178 | 28.05 to 28.31 | 0.15 | 0.04 | 0.230 | O 77% |
| 179 | 28.41 to 28.61 | 0.13 | 0.01 | 0.222 | O 77% |
| 180 | 28.75 to 29.06 | 0.09 | 0.02 | 0.215 | O 76% |

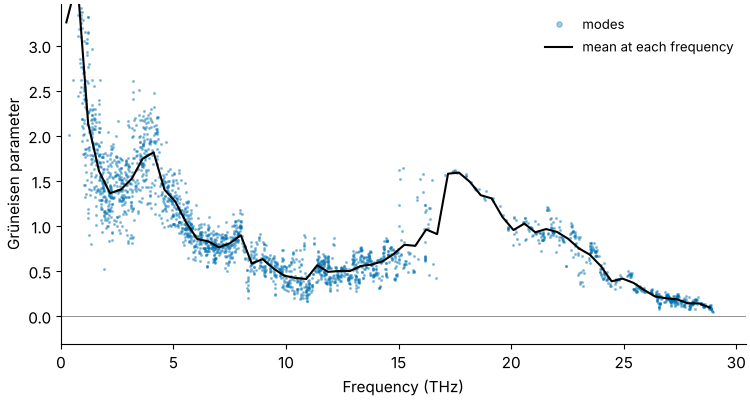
The volume Grüneisen parameters of 2,500 modes of F3-1 picked at random from the mesh, of which 13 lie outside the plot. A positive one softens as the crystal swells. Modes with a negative one hold 0.0% of the heat capacity at 300 K.

#### Expansion to first order

Warming at a fixed cell builds up a thermal pressure, positive in compression, whose slope with temperature is Σ c·γᵢ/V over the modes, where c is a mode's heat capacity. Letting the cell yield turns that into α = S·Σ c·γ/V. At 300 K, Cv = 2.2923 k per atom and V = 13.582 Å³ per atom, so Cv/V = 2.3302 MPa/K.

| Direction | γ, weighted by heat capacity | Thermal pressure's slope (MPa/K) | α (10⁻⁶/K) |
| --- | --- | --- | --- |
| xx | 1.140 | 2.655 | 20.96 |
| yy | 1.292 | 3.010 | 27.96 |
| zz | 0.884 | 2.060 | −3.73 |
| yz | 0.104 | 0.242 | 5.33 |
| xz | 0.044 | 0.103 | 11.91 |
| xy | −0.020 | −0.047 | −22.76 |

The first three add up to a volume coefficient of 45.2×10⁻⁶/K, and the shears are engineering strains. The tensor's principal values are −6.0, 14.7, 36.4×10⁻⁶/K. Zero-point motion alone swells the static cell by 0.65% in volume. The heat capacity at constant pressure adds T·V·α·C·α, which is 0.0401 k per atom at 300 K.

| T (K) | γ = αBV/Cv | α along a (10⁻⁶/K) | along b | along c | α volume | Volume over the static one (%) | Cp (J/(K mol of atoms)) |
| --- | --- | --- | --- | --- | --- | --- | --- |
| 30 | 2.434 | 7.24 | 8.57 | 0.08 | 12.82 | 0.665 | 2.676 |
| 40 | 2.267 | 8.79 | 12.40 | −0.58 | 17.15 | 0.680 | 3.846 |
| 50 | 2.145 | 10.12 | 15.55 | −1.28 | 20.87 | 0.699 | 4.949 |
| 75 | 1.906 | 12.90 | 20.95 | −2.79 | 27.91 | 0.761 | 7.463 |
| 100 | 1.724 | 15.05 | 24.08 | −3.75 | 32.65 | 0.837 | 9.671 |
| 125 | 1.588 | 16.66 | 25.99 | −4.27 | 35.99 | 0.923 | 11.591 |
| 150 | 1.487 | 17.86 | 27.21 | −4.47 | 38.43 | 1.016 | 13.242 |
| 200 | 1.349 | 19.45 | 28.56 | −4.37 | 41.73 | 1.217 | 15.887 |
| 250 | 1.262 | 20.39 | 29.21 | −3.99 | 43.81 | 1.431 | 17.875 |
| 300 | 1.203 | 20.96 | 29.56 | −3.55 | 45.19 | 1.654 | 19.392 |
| 350 | 1.162 | 21.33 | 29.77 | −3.16 | 46.16 | 1.882 | 20.563 |
| 400 | 1.132 | 21.58 | 29.90 | −2.84 | 46.85 | 2.115 | 21.477 |
| 450 | 1.110 | 21.75 | 29.99 | −2.57 | 47.37 | 2.351 | 22.201 |
| 500 | 1.093 | 21.88 | 30.05 | −2.35 | 47.76 | 2.589 | 22.783 |
| 600 | 1.070 | 22.04 | 30.12 | −2.03 | 48.30 | 3.069 | 23.655 |
| 700 | 1.055 | 22.15 | 30.17 | −1.81 | 48.64 | 3.554 | 24.275 |
| 800 | 1.045 | 22.21 | 30.20 | −1.66 | 48.87 | 4.042 | 24.743 |

Under 30 K the mesh is too coarse for the few modes that count. By 900 K the strain from warming has passed 1.7% in the mean or 3% in one direction, and a theory of first order gives no value.

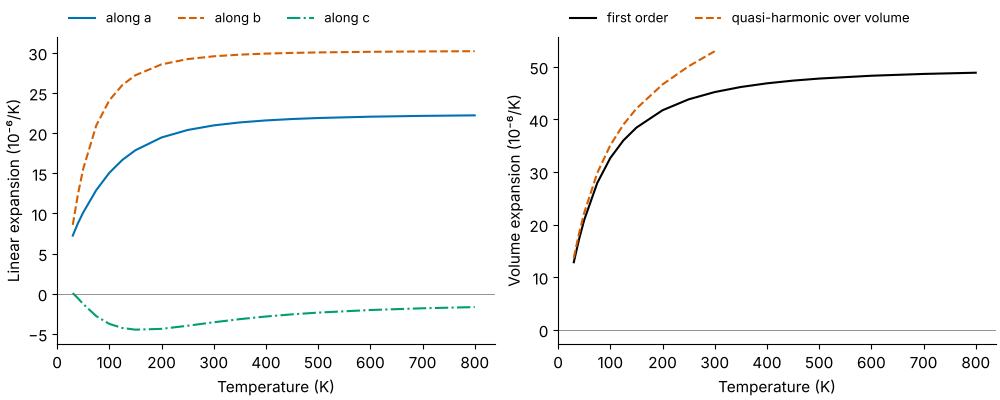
The coefficients of thermal expansion of F3-1, along the conventional cell's axes to first order (left) and of its volume (right). The first-order curves end before the strain from warming passes 1.7% in the mean or 3% in one direction. The quasi-harmonic curve ends where its least free energy leaves the volumes in the fit, or at 1,000 K.

#### The quasi-harmonic approximation over volume

At each of these volumes the cell's shape and the atoms were relaxed in the static potential, and the phonons were calculated again. Energies are in meV per atom, the static one being measured from the static minimum.

| Change (%) | Volume (Å³/atom) | Static energy | Static pressure (GPa) | Lowest mode (THz) | Mean (THz) | Phonons' free energy at 0 K | 300 K | 600 K | 900 K | In the fit |
| --- | --- | --- | --- | --- | --- | --- | --- | --- | --- | --- |
| −3.5 | 13.107 | 3.58 | 2.533 | 0.15 | 10.816 | 67.10 | 30.51 | −66.62 | −200.28 | yes |
| −2.0 | 13.310 | 1.12 | 1.360 | 0.15 | 10.723 | 66.52 | 29.24 | −68.92 | −203.66 | yes |
| −1.0 | 13.446 | 0.27 | 0.648 | 0.12 | 10.662 | 66.14 | 28.32 | −70.63 | −206.17 | yes |
| 0.0 | 13.582 | 0.00 | 0.000 | 0.11 | 10.605 | 65.79 | 27.45 | −72.24 | −208.55 | yes |
| 1.0 | 13.718 | 0.25 | −0.590 | 0.08 | 10.551 | 65.46 | 26.57 | −73.87 | −210.96 | yes |
| 2.0 | 13.854 | 0.99 | −1.126 | 0.06 | 10.502 | 65.15 | 25.74 | −75.41 | −213.23 | yes |
| 3.5 | 14.057 | 2.87 | −1.827 | 0.08i | 10.434 | 64.73 | 24.51 | −77.74 | −216.69 | no |
| 5.0 | 14.261 | 5.58 | −2.390 | 0.13i | 10.378 | 64.38 | 23.38 | −79.90 | −219.90 | no |
| 7.0 | 14.533 | 10.08 | −2.874 | 0.18i | 10.323 | 64.04 | 22.11 | −82.38 | −223.61 | no |
| 9.5 | 14.872 | 16.52 | −3.040 | 0.63i | 10.302 | 63.91 | 21.32 | −83.79 | −225.49 | no |

Modes that are imaginary or under 0.1 THz are left out of the sums, and take their entropy with them. So the fit uses the longest run of volumes round the static one in which a real lowest mode keeps a third of its frequency, the share that is left out changes by under 0.05%, the cell relaxed, and the results lie on smooth curves.

The static energy is fitted by a third-order Birch–Murnaghan curve, which gives the calculated pressures within 0.01 GPa, and the phonons' free energy by a parabola, which misses it at 300 K by at most 0.041 meV per atom. Their sum F is least at the equilibrium volume. There B = V·∂²F/∂V², α = (∂s/∂V)/B with s the entropy, and Cp = Cv + T·V·B·α².

| T (K) | Volume (Å³/atom) | B (GPa) | α volume (10⁻⁶/K) | The same to first order | Cp (J/(K mol of atoms)) |
| --- | --- | --- | --- | --- | --- |
| 0 | 13.6705 | 60.7 | 0.0 | 0.0 | 0.000 |
| 50 | 13.6778 | 60.3 | 22.2 | 20.9 | 5.008 |
| 75 | 13.6868 | 59.8 | 29.8 | 27.9 | 7.527 |
| 100 | 13.6978 | 59.2 | 35.1 | 32.7 | 9.736 |
| 125 | 13.7107 | 58.6 | 39.0 | 36.0 | 11.656 |
| 150 | 13.7245 | 57.9 | 42.0 | 38.4 | 13.309 |
| 200 | 13.7551 | 56.6 | 46.6 | 41.7 | 15.960 |
| 250 | 13.7883 | 55.3 | 50.1 | 43.8 | 17.960 |
| 300 | 13.8240 | 53.9 | 53.0 | 45.2 | 19.494 |

By 350 K the least free energy has left the volumes in the fit, and no value is given.

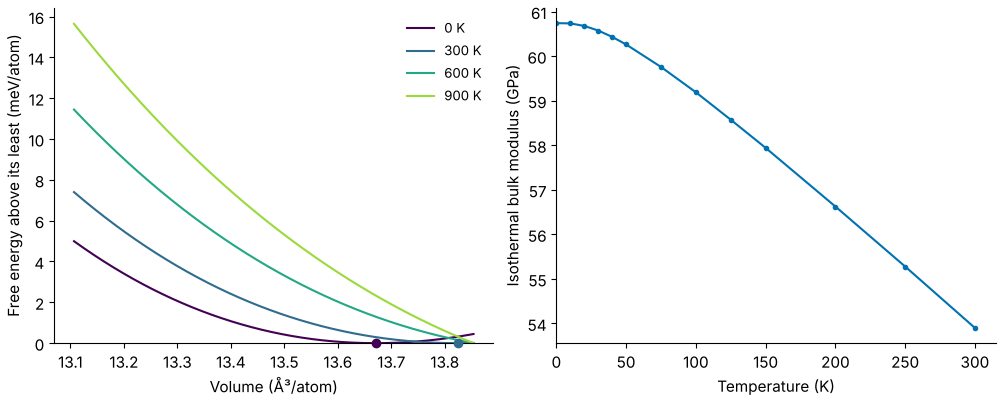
The fitted quasi-harmonic free energy of F3-1 against volume, each curve measured from its own lowest value, with a dot on each minimum that lies inside the range (left). The bulk modulus is the curvature at the minimum (right).

#### Error bars

The first-order calculation was repeated with a supercell of 1200 atoms, a mesh of 6×4×4 and strains of ±1.0%. Its lowest mode is 0.18i THz. At 300 K the two runs give the following.

| Run | α along a (10⁻⁶/K) | along b | along c | α volume | γ = αBV/Cv | Static B (GPa) | Cp (J/(K mol of atoms)) | Entropy (J/(K mol of atoms)) |
| --- | --- | --- | --- | --- | --- | --- | --- | --- |
| Main | 20.96 | 29.56 | −3.55 | 45.19 | 1.20 | 62.04 | 19.39 | 24.08 |
| Repeated | 22.01 | 29.36 | −5.74 | 45.72 | 1.22 | 61.96 | 19.40 | 24.08 |

The fit over volume was repeated without an outer volume.

| Fit | B (GPa) | α volume (10⁻⁶/K) |
| --- | --- | --- |
| All volumes | 53.90 | 52.97 |
| Without the smallest | 56.85 | 47.89 |

The potential was tested against r²SCAN+rVV10 in a cell of 60 atoms of F3-1, at rest and with every atom moved at random by about 0.06 Å along each axis, one way and then the opposite way. The part of the forces that changes sign is harmonic, and the part that keeps its sign is anharmonic.

| Part | DFT's rms force (eV/Å) | The potential's over DFT's, by least squares | Rms miss |
| --- | --- | --- | --- |
| Harmonic | 1.2129 | 1.01 | 4% |
| Anharmonic | 0.2457 | 1.01 | 6% |

Scaling each set of constants to match DFT gives a further row. The expansion goes as the cubic constants over the square of the harmonic ones, γ as their plain ratio, B as the harmonic ones, and the entropy as −1.5R times their logarithm.

| Value | Source | Arithmetic | Change |
| --- | --- | --- | --- |
| Volume expansion, first order (10⁻⁶/K) | supercell, mesh and strain | 45.72 − 45.19 | 0.53 |
| Volume expansion, first order (10⁻⁶/K) | the two theories | 52.97 − 45.19 | 7.78 |
| Volume expansion, first order (10⁻⁶/K) | the potential against DFT | 45.19 × (1.01²/1.01 − 1) | 0.45 |
| Volume expansion, quasi-harmonic over volume (10⁻⁶/K) | the two theories | 45.19 − 52.97 | −7.78 |
| Volume expansion, quasi-harmonic over volume (10⁻⁶/K) | the fit's range | 47.89 − 52.97 | −5.08 |
| Volume expansion, quasi-harmonic over volume (10⁻⁶/K) | the potential against DFT | 52.97 × (1.01²/1.01 − 1) | 0.53 |
| Grüneisen parameter, αBV/Cv | supercell, mesh and strain | 1.22 − 1.20 | 0.02 |
| Grüneisen parameter, αBV/Cv | the two theories | 7.78 × 0.0266, which is BV/Cv in 10⁶ K | 0.21 |
| Grüneisen parameter, αBV/Cv | the potential against DFT | 1.20 × (1.01/1.01 − 1) | 0.00 |
| Cp (J/(K mol of atoms)) | supercell, mesh and strain | 19.40 − 19.39 | 0.01 |
| Cp (J/(K mol of atoms)) | the expansion's bar | 2 × 7.81/57.14 × 0.33, which is Cp − Cv; 57.14 is the sum of the principal expansions without their signs | 0.09 |
| Vibrational entropy (J/(K mol of atoms)) | supercell, mesh and strain | 24.08 − 24.08 | 0.00 |
| Vibrational entropy (J/(K mol of atoms)) | the potential against DFT | 1.5R × ln 1.01 | 0.12 |
| Static bulk modulus (GPa) | supercell, mesh and strain | 61.96 − 62.04 | −0.08 |
| Static bulk modulus (GPa) | the potential against DFT | 62.04 × (1/1.01 − 1) | −0.61 |
| Bulk modulus, quasi-harmonic over volume (GPa) | the fit's range | 56.85 − 53.90 | 2.95 |
| Bulk modulus, quasi-harmonic over volume (GPa) | the potential against DFT | 53.90 × (1/1.01 − 1) | −0.53 |

A value's bar is the root of the sum of the squares of its changes, and at least one in the last place that is printed.

### The polymorph's values

| At 300 K | Value | Error bar | The bar covers |
| --- | --- | --- | --- |
| Volume expansion, first order (10⁻⁶/K) | 45.2 | ±7.8 | supercell, mesh and strain; the two theories; the potential against DFT |
| Volume expansion, quasi-harmonic over volume (10⁻⁶/K) | 53.0 | ±9.3 | the two theories; the fit's range; the potential against DFT |
| Grüneisen parameter, αBV/Cv | 1.20 | ±0.21 | supercell, mesh and strain; the two theories; the potential against DFT |
| Cp (J/(K mol of atoms)) | 19.39 | ±0.09 | supercell, mesh and strain; the expansion's bar |
| Vibrational entropy (J/(K mol of atoms)) | 24.08 | ±0.12 | supercell, mesh and strain; the potential against DFT |
| Static bulk modulus (GPa) | 62.0 | ±0.6 | supercell, mesh and strain; the potential against DFT |
| Bulk modulus, quasi-harmonic over volume (GPa) | 53.9 | ±3.0 | the fit's range; the potential against DFT |
| Cp (J/(g K)) | 0.402 | ±0.002 | supercell, mesh and strain; the expansion's bar |
| Debye temperature of the hot limit, from the mean square frequency (K) | 822 | not calculated | nothing |

The linear expansion of F3-1 at 300 K, to first order and in 10⁻⁶/K, is:

| Run | Along a | Along b | Along c | Least principal value | Middle | Greatest |
| --- | --- | --- | --- | --- | --- | --- |
| Main | 21.0 | 29.6 | −3.6 | −6.0 | 14.7 | 36.4 |
| Repeated with other settings | 22.0 | 29.4 | −5.7 | −6.8 | 15.7 | 36.8 |

As a test, six supercells were drawn from the harmonic phonons' own distribution of displacements, with zero-point motion. This is the rms force that the harmonic constants miss in them, as a share of the whole, at the first of 100, 300 and 600 K where it passes 40%. The test's supercell is smaller than the phonons', and has harmonic constants of its own. A large share need not shift an element's mean frequency much.

| T (K) | All atoms of F3-1 | O | K | V | Ag | Au | Tl |
| --- | --- | --- | --- | --- | --- | --- | --- |
| 300 | 26% | 25% | 30% | 25% | 49% | 25% | 69% |

No bar covers anharmonicity beyond the quasi-harmonic level or the functional's error. The test against DFT enters only as overall ratios of the forces in a fixed cell, and strains nothing, so the potential's error can be far over these bars, most of all in the bulk modulus. For Tl in F3-1 69% of the rms force isn't harmonic at 300 K, so that element's motion is rough from there. No separate long-range electric term is added to the phonons, so the splitting of longitudinal from transverse optical modes is missing at Γ and rough near it. Values above room temperature assume that the phase survives.

## Powder patterns and thermal motion of polymorph F3-1

DFT here is VASP in r²SCAN+rVV10.

The phonons here are calculated in the learned interatomic potential that was used for the structure search.

A powder pattern is how a laboratory would recognise the phase. The lines' places follow from the cell by Bragg's law, λ = 2d sin θ, and their strengths from the structure factor F = Σ f·exp(−2π² g·U·g)·exp(2πi g·r), summed over the atoms. Here g is the reciprocal vector of length 1/d, r an atom's place, U its tensor of mean square displacements, and f its scattering strength. For X-rays f starts at the atomic number and falls with sin θ/λ, and for neutrons it's a fixed length, which doesn't grow with the atomic number. Both come from standard tables for neutral, natural atoms. The wavelength is set to λ = 1.5406 Å (copper Kα₁) throughout.

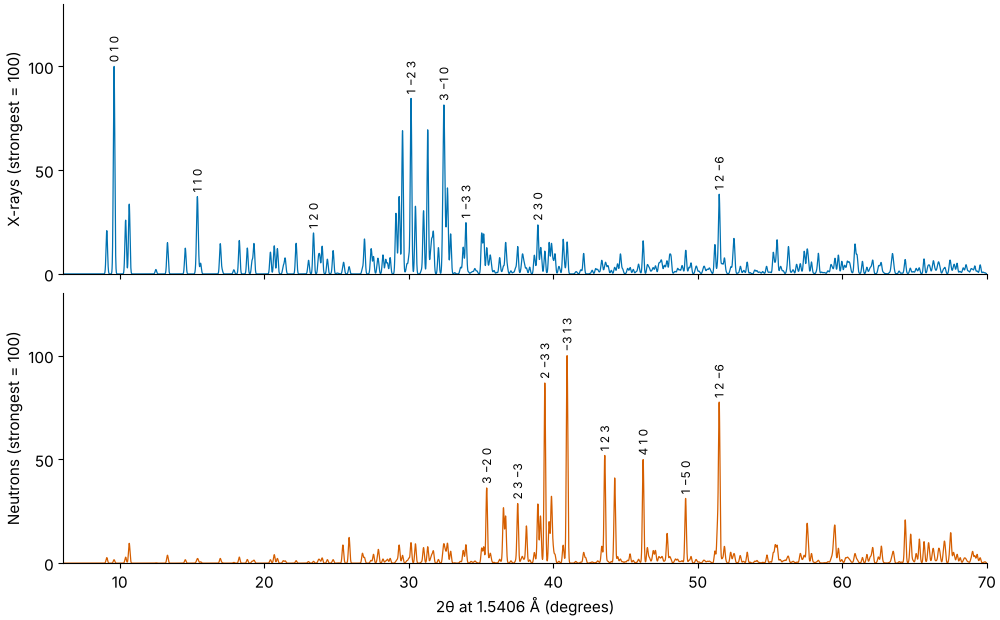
The calculated powder pattern of F3-1, for X-rays (top) and neutrons (bottom). Lines are given a full width of 0.12°, and some strong peaks are labelled, in the conventional cell of F3-1, by the reflection that adds the most at their top.

### Polymorph F3-1

DFT's static cell, in P1, has a = 8.437, b = 9.884 and c = 10.643 Å, with α = 111.3°, β = 99.9° and γ = 93.7°. The thermal strain comes from the learned potential's phonons in twelve strained cells. To first order it is the elastic compliance times Σ E·γ/V, where E is a mode's energy with its zero-point part, γ its Grüneisen tensor and V the volume. At 300 K that gives 0.72%, 0.93% and 0.07% along a, b and c. The cell then has a = 8.498, b = 9.976 and c = 10.651 Å, with α = 111.4°, β = 99.7° and γ = 94.0°, which is 1.7% larger in volume. The fractional coordinates are left as DFT's.

#### Thermal motion

An atom of mass m has U = Σ E·e·e*/(m·ω²), averaged over the mesh's wave vectors and summed over the branches, where E is a mode's energy with its zero-point part and e the atom's part of its eigenvector. These come from the learned potential's harmonic phonons, on a mesh of 8×6×6. A finite mesh misses a little of the longest waves' motion. At 300 K the distinct sites have the following, in Å², with B = 8π²U for the mean.

| Element and Wyckoff letter | x | y | z | Least U | Middle | Greatest | Mean U | B |
| --- | --- | --- | --- | --- | --- | --- | --- | --- |
| O a | 0.6807 | 0.6564 | 0.8246 | 0.0053 | 0.0088 | 0.0138 | 0.0093 | 0.73 |
| O a | 0.2429 | 0.5153 | 0.7076 | 0.0073 | 0.0117 | 0.0146 | 0.0112 | 0.88 |
| O a | 0.6037 | 0.1720 | 0.4866 | 0.0108 | 0.0183 | 0.0216 | 0.0169 | 1.33 |
| O a | 0.9421 | 0.7227 | 0.7235 | 0.0067 | 0.0145 | 0.0197 | 0.0137 | 1.08 |
| O a | 0.3015 | 0.3017 | 0.4840 | 0.0052 | 0.0110 | 0.0150 | 0.0104 | 0.82 |
| O a | 0.0427 | 0.2701 | 0.5997 | 0.0080 | 0.0158 | 0.0188 | 0.0142 | 1.12 |
| O a | 0.4973 | 0.3743 | 0.7035 | 0.0051 | 0.0086 | 0.0139 | 0.0092 | 0.73 |
| O a | 0.7514 | 0.4423 | 0.6006 | 0.0078 | 0.0126 | 0.0187 | 0.0130 | 1.03 |
| O a | 0.4979 | 0.5916 | 0.6087 | 0.0048 | 0.0079 | 0.0126 | 0.0084 | 0.66 |
| O a | 0.2638 | 0.0882 | 0.5810 | 0.0081 | 0.0156 | 0.0170 | 0.0136 | 1.07 |
| O a | 0.6871 | 0.8709 | 0.7260 | 0.0101 | 0.0143 | 0.0186 | 0.0143 | 1.13 |
| O a | 0.3916 | 0.7877 | 0.8224 | 0.0098 | 0.0152 | 0.0165 | 0.0138 | 1.09 |
| O a | 0.6883 | 0.6623 | 0.1574 | 0.0053 | 0.0093 | 0.0137 | 0.0095 | 0.75 |
| O a | 0.2354 | 0.5425 | 0.0753 | 0.0074 | 0.0119 | 0.0208 | 0.0134 | 1.05 |
| O a | 0.5948 | 0.1750 | 0.8140 | 0.0108 | 0.0181 | 0.0236 | 0.0175 | 1.38 |
| O a | 0.9349 | 0.7375 | 0.0398 | 0.0069 | 0.0145 | 0.0161 | 0.0125 | 0.99 |
| O a | 0.2940 | 0.3134 | 0.8220 | 0.0052 | 0.0102 | 0.0146 | 0.0100 | 0.79 |
| O a | 0.0477 | 0.2749 | 0.9445 | 0.0087 | 0.0135 | 0.0196 | 0.0139 | 1.10 |
| O a | 0.4899 | 0.3753 | 0.0355 | 0.0051 | 0.0078 | 0.0136 | 0.0088 | 0.70 |
| O a | 0.7426 | 0.4453 | 0.9316 | 0.0076 | 0.0115 | 0.0212 | 0.0134 | 1.06 |
| O a | 0.4802 | 0.5979 | 0.9444 | 0.0049 | 0.0094 | 0.0137 | 0.0093 | 0.74 |
| O a | 0.2649 | 0.0855 | 0.9032 | 0.0084 | 0.0160 | 0.0167 | 0.0137 | 1.08 |
| O a | 0.6804 | 0.8793 | 0.0647 | 0.0105 | 0.0157 | 0.0181 | 0.0148 | 1.17 |
| O a | 0.4141 | 0.8024 | 0.1722 | 0.0105 | 0.0144 | 0.0176 | 0.0142 | 1.12 |
| O a | 0.7031 | 0.6527 | 0.4909 | 0.0053 | 0.0131 | 0.0136 | 0.0107 | 0.84 |
| O a | 0.2540 | 0.5130 | 0.3836 | 0.0078 | 0.0112 | 0.0159 | 0.0117 | 0.92 |
| O a | 0.5986 | 0.1739 | 0.1500 | 0.0097 | 0.0185 | 0.0211 | 0.0164 | 1.30 |
| O a | 0.9539 | 0.7162 | 0.3632 | 0.0067 | 0.0122 | 0.0175 | 0.0121 | 0.96 |
| O a | 0.3057 | 0.3042 | 0.1531 | 0.0053 | 0.0093 | 0.0144 | 0.0097 | 0.76 |
| O a | 0.0476 | 0.2680 | 0.2658 | 0.0081 | 0.0156 | 0.0174 | 0.0137 | 1.08 |
| O a | 0.5076 | 0.3728 | 0.3709 | 0.0051 | 0.0093 | 0.0148 | 0.0098 | 0.77 |
| O a | 0.7506 | 0.4435 | 0.2549 | 0.0075 | 0.0107 | 0.0144 | 0.0109 | 0.86 |
| O a | 0.5026 | 0.5972 | 0.2785 | 0.0050 | 0.0073 | 0.0124 | 0.0082 | 0.65 |
| O a | 0.2735 | 0.0859 | 0.2417 | 0.0081 | 0.0158 | 0.0167 | 0.0135 | 1.07 |
| O a | 0.7020 | 0.8708 | 0.4044 | 0.0093 | 0.0149 | 0.0167 | 0.0136 | 1.08 |
| O a | 0.4020 | 0.7862 | 0.4963 | 0.0101 | 0.0136 | 0.0172 | 0.0136 | 1.08 |
| K a | 0.9959 | 0.5035 | 0.4909 | 0.0101 | 0.0157 | 0.0226 | 0.0161 | 1.27 |
| K a | 0.0005 | 0.5033 | 0.8356 | 0.0104 | 0.0186 | 0.0205 | 0.0165 | 1.30 |
| V a | 0.5698 | 0.3445 | 0.5385 | 0.0050 | 0.0070 | 0.0097 | 0.0072 | 0.57 |
| V a | 0.2383 | 0.2737 | 0.6317 | 0.0054 | 0.0057 | 0.0101 | 0.0071 | 0.56 |
| V a | 0.4254 | 0.6160 | 0.7726 | 0.0049 | 0.0063 | 0.0087 | 0.0066 | 0.52 |
| V a | 0.7331 | 0.7058 | 0.6831 | 0.0053 | 0.0062 | 0.0100 | 0.0072 | 0.57 |
| V a | 0.5594 | 0.3461 | 0.8684 | 0.0049 | 0.0070 | 0.0099 | 0.0072 | 0.57 |
| V a | 0.2454 | 0.2691 | 0.9666 | 0.0052 | 0.0058 | 0.0113 | 0.0074 | 0.59 |
| V a | 0.4322 | 0.6280 | 0.1134 | 0.0049 | 0.0066 | 0.0106 | 0.0074 | 0.58 |
| V a | 0.7277 | 0.7143 | 0.0135 | 0.0053 | 0.0060 | 0.0104 | 0.0072 | 0.57 |
| V a | 0.5635 | 0.3439 | 0.2016 | 0.0051 | 0.0067 | 0.0088 | 0.0069 | 0.54 |
| V a | 0.2445 | 0.2705 | 0.2991 | 0.0052 | 0.0059 | 0.0101 | 0.0071 | 0.56 |
| V a | 0.4360 | 0.6139 | 0.4428 | 0.0046 | 0.0066 | 0.0093 | 0.0068 | 0.54 |
| V a | 0.7353 | 0.7016 | 0.3454 | 0.0053 | 0.0059 | 0.0090 | 0.0067 | 0.53 |
| Ag a | 0.4128 | 0.9614 | 0.0462 | 0.0129 | 0.0154 | 0.0212 | 0.0165 | 1.30 |
| Ag a | 0.4186 | 0.9596 | 0.7190 | 0.0129 | 0.0152 | 0.0275 | 0.0186 | 1.47 |
| Ag a | 0.4162 | 0.9634 | 0.3946 | 0.0138 | 0.0146 | 0.0287 | 0.0190 | 1.50 |
| Ag a | 0.8958 | 0.3570 | 0.0966 | 0.0092 | 0.0204 | 0.0258 | 0.0184 | 1.45 |
| Au a | 0.0952 | 0.6293 | 0.2177 | 0.0081 | 0.0102 | 0.0165 | 0.0116 | 0.92 |
| Au a | 0.0975 | 0.9064 | 0.8116 | 0.0074 | 0.0123 | 0.0229 | 0.0142 | 1.12 |
| Au a | 0.1021 | 0.9123 | 0.1399 | 0.0076 | 0.0120 | 0.0186 | 0.0127 | 1.01 |
| Au a | 0.1024 | 0.9076 | 0.4755 | 0.0077 | 0.0119 | 0.0180 | 0.0125 | 0.99 |
| Tl a | 0.8417 | 0.0830 | 0.6839 | 0.0168 | 0.0306 | 0.0507 | 0.0327 | 2.58 |
| Tl a | 0.8295 | 0.0775 | 0.3085 | 0.0175 | 0.0289 | 0.0365 | 0.0277 | 2.18 |

| T (K) | Mean U of O | Mean U of K | Mean U of V | Mean U of Ag | Mean U of Au | Mean U of Tl |
| --- | --- | --- | --- | --- | --- | --- |
| 0 | 0.0037 | 0.0036 | 0.0016 | 0.0023 | 0.0014 | 0.0023 |
| 100 | 0.0056 | 0.0063 | 0.0029 | 0.0064 | 0.0044 | 0.0102 |
| 200 | 0.0088 | 0.0112 | 0.0049 | 0.0122 | 0.0086 | 0.0202 |
| 300 | 0.0123 | 0.0163 | 0.0071 | 0.0181 | 0.0128 | 0.0302 |
| 400 | 0.0160 | 0.0216 | 0.0093 | 0.0241 | 0.0170 | 0.0402 |
| 600 | 0.0235 | 0.0321 | 0.0138 | 0.0361 | 0.0254 | 0.0603 |
| 900 | 0.0349 | 0.0480 | 0.0206 | 0.0541 | 0.0381 | 0.0904 |

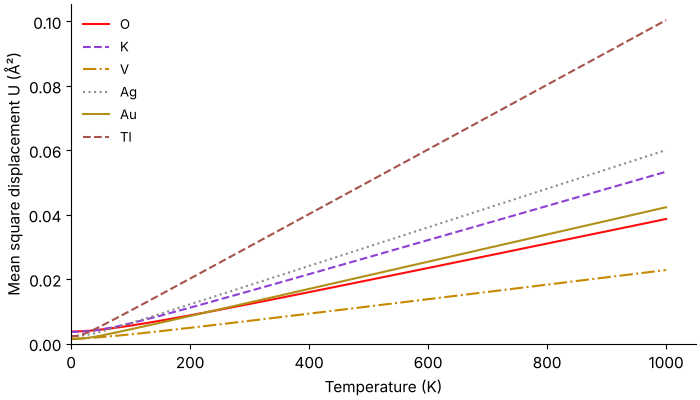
The harmonic mean square displacement along one direction in F3-1, averaged over directions and over each element's atoms. What remains at 0 K is zero-point motion.

#### The strongest X-ray line, worked through

For 0 1 0, d = 9.1937 Å, so 2θ = 9.61° and sin θ/λ = 0.0544 per Å. Each element's sum is over its atoms in the calculated cell of 60, and holds their phases and thermal factors.

| Element | f (electrons) | Sum, real part | Imaginary part |
| --- | --- | --- | --- |
| O | 7.76 | −7.035 | 0.535 |
| K | 18.08 | −1.990 | −0.042 |
| V | 22.08 | −5.059 | 0.522 |
| Ag | 45.99 | 2.284 | 0.061 |
| Au | 77.76 | 1.830 | −2.346 |
| Tl | 79.61 | 1.741 | 0.961 |

Adding f times each sum gives |F| = 203.7 electrons. The line's strength is |F|² times the number of equivalent reflections, 2, times the Lorentz and polarisation factor (1 + cos²2θ)/(sin²θ·cos θ) = 281.9. Neutrons have the same form without the factor 1 + cos²2θ.

#### Lines

From 2θ = 3.1° to 70°, 329 distinct reflections reach 1% of the strongest for X-rays or for neutrons. These are the 150 strongest. Reflections that overlap are listed apart.

| h k l | d (Å) | 2θ (°) | Equivalents | X-ray F (electrons) | X-ray strength (strongest = 100) | Neutron F (fm) | Neutron strength (strongest = 100) |
| --- | --- | --- | --- | --- | --- | --- | --- |
| 0 0 1 | 9.7002 | 9.11 | 2 | 88.0 | 20.8 | 8.7 | 2.9 |
| 0 1 0 | 9.1937 | 9.61 | 2 | 203.7 | 100.0 | 7.2 | 1.8 |
| 0 1 −1 | 8.4889 | 10.41 | 2 | 112.4 | 25.9 | 10.3 | 3.1 |
| 1 0 0 | 8.2906 | 10.66 | 2 | 131.1 | 33.6 | 19.3 | 10.3 |
| 1 −1 0 | 6.6479 | 13.31 | 2 | 109.9 | 15.1 | 15.2 | 4.1 |
| 1 1 −1 | 6.0862 | 14.54 | 2 | 109.1 | 12.4 | 10.9 | 1.8 |
| 1 1 0 | 5.7607 | 15.37 | 2 | 180.7 | 30.4 | 10.6 | 1.5 |
| 1 0 1 | 5.7392 | 15.43 | 2 | 105.3 | 10.2 | 9.8 | 1.3 |
| 0 1 1 | 5.6759 | 15.60 | 2 | 75.5 | 5.1 | 7.4 | 0.7 |
| −1 1 1 | 5.2232 | 16.96 | 2 | 137.9 | 14.5 | 14.8 | 2.4 |
| 0 0 2 | 4.8501 | 18.28 | 2 | 157.1 | 16.1 | 18.2 | 3.1 |
| 1 1 −2 | 4.7080 | 18.83 | 2 | 142.5 | 12.5 | 14.5 | 1.9 |
| 1 0 −2 | 4.6277 | 19.16 | 2 | 102.1 | 6.2 | 10.5 | 1.0 |
| 0 2 0 | 4.5968 | 19.29 | 2 | 157.2 | 14.4 | 13.4 | 1.5 |
| 1 −2 1 | 4.3432 | 20.43 | 2 | 142.2 | 10.5 | 15.2 | 1.8 |
| 1 −2 0 | 4.2888 | 20.69 | 2 | 158.0 | 12.6 | 23.3 | 4.1 |
| 0 2 −2 | 4.2445 | 20.91 | 2 | 157.1 | 12.2 | 18.2 | 2.4 |
| 2 −1 0 | 3.9993 | 22.21 | 2 | 183.9 | 14.7 | 14.0 | 1.3 |
| 1 0 2 | 3.8511 | 23.08 | 2 | 117.6 | 5.6 | 9.4 | 0.5 |
| 1 2 0 | 3.7965 | 23.41 | 2 | 223.0 | 19.4 | 12.7 | 0.9 |
| −2 1 1 | 3.7433 | 23.75 | 2 | 123.9 | 5.8 | 13.1 | 1.0 |
| −1 1 2 | 3.7284 | 23.85 | 2 | 139.8 | 7.3 | 15.1 | 1.3 |
| 1 −2 2 | 3.7033 | 24.01 | 2 | 189.6 | 13.3 | 22.0 | 2.7 |
| 0 2 1 | 3.6487 | 24.38 | 2 | 131.8 | 6.2 | 17.7 | 1.7 |
| 2 1 0 | 3.5913 | 24.77 | 2 | 179.4 | 11.2 | 18.3 | 1.8 |
| 0 1 −3 | 3.4978 | 25.44 | 2 | 83.6 | 2.3 | 42.7 | 9.1 |
| 2 1 −2 | 3.4890 | 25.51 | 2 | 116.0 | 4.4 | 10.8 | 0.6 |
| 1 1 −3 | 3.4403 | 25.88 | 2 | 105.2 | 3.5 | 52.4 | 13.3 |
| 2 −2 0 | 3.3240 | 26.80 | 2 | 94.2 | 2.6 | 33.4 | 5.0 |
| 0 3 −1 | 3.3084 | 26.93 | 2 | 141.9 | 5.9 | 18.3 | 1.5 |
| 0 2 −3 | 3.3062 | 26.95 | 2 | 195.9 | 11.2 | 17.9 | 1.4 |
| 2 −2 1 | 3.2558 | 27.37 | 2 | 130.9 | 4.8 | 14.9 | 1.0 |
| 1 0 −3 | 3.2504 | 27.42 | 2 | 174.1 | 8.5 | 11.7 | 0.6 |
| 0 0 3 | 3.2334 | 27.56 | 2 | 172.6 | 8.3 | 32.6 | 4.6 |
| 0 3 −2 | 3.2026 | 27.84 | 2 | 134.8 | 4.9 | 18.8 | 1.5 |
| 1 2 −3 | 3.1946 | 27.91 | 2 | 132.7 | 4.8 | 39.4 | 6.5 |
| 1 1 2 | 3.1595 | 28.22 | 2 | 178.2 | 8.4 | 22.3 | 2.0 |
| −2 1 2 | 3.1394 | 28.41 | 2 | 161.8 | 6.8 | 16.2 | 1.1 |
| 1 2 1 | 3.1257 | 28.53 | 2 | 139.1 | 5.0 | 22.2 | 2.0 |
| 2 2 −1 | 3.1064 | 28.72 | 2 | 175.7 | 7.8 | 24.8 | 2.4 |
| 0 3 0 | 3.0646 | 29.12 | 2 | 338.2 | 28.2 | 14.7 | 0.8 |
| 2 1 1 | 3.0555 | 29.20 | 2 | 129.7 | 4.1 | 19.4 | 1.4 |
| 2 2 −2 | 3.0431 | 29.33 | 2 | 136.6 | 4.5 | 19.9 | 1.5 |
| 1 −1 3 | 3.0418 | 29.34 | 2 | 351.1 | 29.9 | 43.7 | 7.3 |
| 1 −3 0 | 3.0183 | 29.57 | 2 | 537.9 | 69.0 | 32.7 | 4.0 |
| 1 3 −1 | 2.9882 | 29.88 | 2 | 140.5 | 4.6 | 18.1 | 1.2 |
| 1 3 −2 | 2.9756 | 30.01 | 2 | 180.6 | 7.5 | 26.0 | 2.5 |
| 1 −2 3 | 2.9608 | 30.16 | 2 | 607.6 | 84.4 | 54.0 | 10.6 |
| 2 1 −3 | 2.9318 | 30.47 | 2 | 381.6 | 32.6 | 53.0 | 10.0 |
| 2 2 0 | 2.8804 | 31.02 | 2 | 358.8 | 27.7 | 46.5 | 7.4 |
| 2 0 −3 | 2.8542 | 31.31 | 2 | 573.5 | 69.4 | 50.2 | 8.5 |
| 0 2 2 | 2.8379 | 31.50 | 2 | 187.9 | 7.3 | 21.7 | 1.6 |
| 0 3 −3 | 2.8296 | 31.59 | 2 | 262.3 | 14.2 | 33.1 | 3.6 |
| 1 0 3 | 2.8200 | 31.70 | 2 | 294.1 | 17.8 | 42.1 | 5.8 |
| −1 1 3 | 2.7899 | 32.06 | 2 | 251.2 | 12.7 | 24.2 | 1.9 |
| 3 0 0 | 2.7635 | 32.37 | 2 | 358.3 | 25.2 | 37.0 | 4.3 |
| 3 −1 0 | 2.7575 | 32.44 | 2 | 594.1 | 69.0 | 49.2 | 7.6 |
| 1 3 0 | 2.7494 | 32.54 | 2 | 293.6 | 16.7 | 41.1 | 5.3 |
| 0 1 3 | 2.7397 | 32.66 | 2 | 358.3 | 24.7 | 43.4 | 5.9 |
| 2 2 −3 | 2.7359 | 32.71 | 2 | 328.2 | 20.7 | 41.8 | 5.4 |
| 1 3 −3 | 2.7201 | 32.90 | 2 | 317.6 | 19.1 | 44.0 | 6.0 |
| 2 −3 0 | 2.6523 | 33.77 | 2 | 251.5 | 11.3 | 44.8 | 5.9 |
| 1 −3 3 | 2.6377 | 33.96 | 2 | 372.1 | 24.5 | 57.1 | 9.5 |
| −2 1 3 | 2.5581 | 35.05 | 2 | 341.3 | 19.2 | 52.8 | 7.6 |
| 2 −3 2 | 2.5490 | 35.18 | 2 | 155.4 | 4.0 | 26.0 | 1.8 |
| 3 1 0 | 2.5480 | 35.19 | 2 | 302.2 | 15.0 | 49.0 | 6.5 |
| 3 −2 0 | 2.5339 | 35.40 | 2 | 275.1 | 12.2 | 119.9 | 38.7 |
| 2 1 2 | 2.5163 | 35.65 | 2 | 204.4 | 6.6 | 39.2 | 4.1 |
| 2 −1 3 | 2.4729 | 36.30 | 2 | 202.9 | 6.3 | 23.9 | 1.5 |
| 2 −2 3 | 2.4562 | 36.56 | 2 | 149.8 | 3.4 | 105.2 | 28.1 |
| 1 1 3 | 2.4465 | 36.70 | 2 | 314.2 | 14.7 | 97.6 | 24.0 |
| 2 3 −3 | 2.3938 | 37.54 | 2 | 299.9 | 12.8 | 112.3 | 30.4 |
| 3 1 −3 | 2.3750 | 37.85 | 2 | 215.1 | 6.5 | 33.9 | 2.7 |
| 3 2 −2 | 2.3711 | 37.92 | 2 | 189.0 | 5.0 | 21.1 | 1.1 |
| 3 0 −3 | 2.3574 | 38.14 | 2 | 141.3 | 2.7 | 90.4 | 19.2 |
| 2 0 3 | 2.3253 | 38.69 | 2 | 257.1 | 8.8 | 48.6 | 5.4 |
| 2 3 0 | 2.3113 | 38.94 | 2 | 416.7 | 22.8 | 115.9 | 30.3 |
| 1 −4 0 | 2.3012 | 39.11 | 2 | 202.9 | 5.3 | 99.5 | 22.2 |
| 0 4 0 | 2.2984 | 39.16 | 2 | 231.2 | 6.9 | 36.1 | 2.9 |
| 2 −3 3 | 2.2842 | 39.42 | 2 | 293.8 | 11.0 | 205.3 | 93.2 |
| 0 2 3 | 2.2677 | 39.72 | 2 | 345.9 | 15.0 | 98.4 | 21.1 |
| 1 4 −3 | 2.2589 | 39.88 | 2 | 337.3 | 14.1 | 124.9 | 33.8 |
| 1 −4 3 | 2.2527 | 39.99 | 2 | 208.0 | 5.3 | 57.6 | 7.1 |
| 3 2 −3 | 2.2457 | 40.12 | 2 | 276.1 | 9.3 | 44.5 | 4.2 |
| 3 −3 0 | 2.2160 | 40.68 | 2 | 354.2 | 14.9 | 65.1 | 8.8 |
| −3 1 3 | 2.2019 | 40.96 | 2 | 322.6 | 12.2 | 220.1 | 100.0 |
| −2 2 3 | 2.2003 | 40.99 | 2 | 169.9 | 3.4 | 64.4 | 8.5 |
| 2 −4 0 | 2.1444 | 42.10 | 2 | 298.8 | 9.8 | 52.2 | 5.4 |
| 2 1 3 | 2.0850 | 43.36 | 2 | 213.1 | 4.7 | 66.0 | 8.1 |
| 1 2 3 | 2.0758 | 43.56 | 2 | 163.2 | 2.7 | 172.2 | 54.9 |
| 4 0 0 | 2.0726 | 43.64 | 2 | 199.9 | 4.1 | 32.3 | 1.9 |
| 2 4 −3 | 2.0451 | 44.25 | 2 | 158.0 | 2.5 | 155.0 | 43.2 |
| 3 3 −3 | 2.0287 | 44.63 | 2 | 247.2 | 5.9 | 29.6 | 1.6 |
| 4 −2 0 | 1.9997 | 45.31 | 2 | 174.7 | 2.8 | 52.0 | 4.7 |
| −3 2 3 | 1.9755 | 45.90 | 2 | 220.7 | 4.4 | 33.3 | 1.9 |
| 4 1 0 | 1.9626 | 46.22 | 2 | 417.9 | 15.6 | 178.8 | 53.4 |
| 0 5 −3 | 1.9511 | 46.51 | 2 | 207.6 | 3.8 | 67.8 | 7.6 |
| −1 3 3 | 1.9349 | 46.92 | 2 | 152.6 | 2.0 | 53.2 | 4.6 |
| 3 −3 3 | 1.9291 | 47.07 | 2 | 180.1 | 2.8 | 59.2 | 5.7 |
| 3 0 3 | 1.9131 | 47.49 | 2 | 234.2 | 4.6 | 29.0 | 1.3 |
| 2 4 0 | 1.8983 | 47.88 | 2 | 250.5 | 5.2 | 97.2 | 14.9 |
| 0 3 3 | 1.8920 | 48.05 | 2 | 312.0 | 8.0 | 43.4 | 2.9 |
| 1 5 −3 | 1.8883 | 48.15 | 2 | 301.4 | 7.4 | 29.1 | 1.3 |
| 1 −5 0 | 1.8520 | 49.16 | 2 | 317.0 | 7.8 | 145.4 | 31.8 |
| 0 5 0 | 1.8387 | 49.53 | 2 | 262.2 | 5.2 | 47.7 | 3.4 |
| 2 −5 3 | 1.7833 | 51.18 | 2 | 409.0 | 11.8 | 42.8 | 2.6 |
| 2 −5 0 | 1.7777 | 51.36 | 2 | 148.7 | 1.6 | 105.9 | 15.7 |
| 1 2 −6 | 1.7736 | 51.48 | 2 | 731.9 | 37.4 | 242.7 | 82.0 |
| 3 1 3 | 1.7621 | 51.85 | 2 | 301.0 | 6.2 | 76.7 | 8.1 |
| 1 5 0 | 1.7432 | 52.45 | 2 | 249.3 | 4.2 | 36.5 | 1.8 |
| −3 3 3 | 1.7411 | 52.52 | 2 | 414.9 | 11.5 | 40.2 | 2.2 |
| 4 3 −3 | 1.7137 | 53.42 | 2 | 282.5 | 5.1 | 64.2 | 5.4 |
| 5 −1 0 | 1.6741 | 54.79 | 2 | 72.9 | 0.3 | 56.5 | 4.0 |
| 4 −4 0 | 1.6620 | 55.22 | 2 | 393.4 | 9.2 | 58.0 | 4.2 |
| 5 0 0 | 1.6581 | 55.36 | 2 | 199.0 | 2.3 | 78.0 | 7.5 |
| 3 4 0 | 1.6546 | 55.49 | 2 | 488.0 | 14.0 | 80.3 | 8.0 |
| 4 −3 3 | 1.6334 | 56.28 | 2 | 416.4 | 9.9 | 28.9 | 1.0 |
| −2 4 3 | 1.6116 | 57.10 | 2 | 228.2 | 2.9 | 60.2 | 4.3 |
| 0 4 3 | 1.6056 | 57.34 | 2 | 343.9 | 6.5 | 45.7 | 2.4 |
| 1 6 −3 | 1.6041 | 57.40 | 2 | 332.1 | 6.0 | 42.5 | 2.1 |
| 4 0 3 | 1.6000 | 57.56 | 2 | 389.6 | 8.2 | 119.6 | 16.6 |
| 2 5 0 | 1.5982 | 57.63 | 2 | 279.6 | 4.2 | 73.1 | 6.2 |
| −5 1 3 | 1.5803 | 58.35 | 2 | 417.4 | 9.2 | 34.1 | 1.3 |
| 2 −6 3 | 1.5592 | 59.21 | 2 | 285.2 | 4.1 | 39.3 | 1.7 |
| 5 −3 0 | 1.5543 | 59.42 | 2 | 155.7 | 1.2 | 99.3 | 10.9 |
| 5 2 −3 | 1.5523 | 59.50 | 2 | 372.4 | 7.0 | 119.3 | 15.8 |
| 1 −6 0 | 1.5468 | 59.73 | 2 | 381.5 | 7.3 | 75.0 | 6.2 |
| 0 5 −6 | 1.5413 | 59.97 | 2 | 343.5 | 5.8 | 36.7 | 1.5 |
| −3 4 3 | 1.5300 | 60.46 | 2 | 298.6 | 4.3 | 39.0 | 1.6 |
| 2 −3 6 | 1.5206 | 60.87 | 2 | 384.4 | 7.1 | 31.2 | 1.0 |
| 1 4 3 | 1.5196 | 60.92 | 2 | 309.0 | 4.6 | 44.9 | 2.2 |
| −2 1 6 | 1.5172 | 61.02 | 2 | 370.3 | 6.5 | 22.3 | 0.5 |
| 2 6 −3 | 1.5089 | 61.40 | 2 | 326.2 | 5.0 | 50.7 | 2.7 |
| 2 −4 6 | 1.4804 | 62.71 | 2 | 182.0 | 1.5 | 80.7 | 6.7 |
| 4 1 −6 | 1.4644 | 63.48 | 2 | 409.8 | 7.3 | 51.1 | 2.6 |
| 5 −4 0 | 1.4465 | 64.36 | 2 | 327.7 | 4.5 | 143.6 | 20.3 |
| 3 5 0 | 1.4389 | 64.74 | 2 | 81.8 | 0.3 | 111.2 | 12.1 |
| 4 3 −6 | 1.4314 | 65.11 | 2 | 222.4 | 2.0 | 69.4 | 4.7 |
| 4 0 −6 | 1.4271 | 65.33 | 2 | 140.1 | 0.8 | 112.1 | 12.1 |
| 1 1 6 | 1.4209 | 65.66 | 2 | 273.3 | 3.0 | 98.1 | 9.2 |
| 0 6 −6 | 1.4148 | 65.97 | 2 | 158.9 | 1.0 | 92.2 | 8.1 |
| 2 −5 6 | 1.4089 | 66.29 | 2 | 269.0 | 2.9 | 67.2 | 4.3 |
| −1 2 6 | 1.4019 | 66.66 | 2 | 211.3 | 1.8 | 67.8 | 4.3 |
| −2 2 6 | 1.3950 | 67.04 | 2 | 142.1 | 0.8 | 86.7 | 7.0 |
| 3 5 −6 | 1.3936 | 67.11 | 2 | 263.7 | 2.7 | 87.6 | 7.1 |
| 4 2 3 | 1.3875 | 67.45 | 2 | 327.2 | 4.1 | 54.3 | 2.7 |
| 0 5 3 | 1.3865 | 67.50 | 2 | 156.7 | 0.9 | 79.7 | 5.9 |
| 1 7 −3 | 1.3862 | 67.52 | 2 | 183.2 | 1.3 | 91.1 | 7.6 |
| 1 −6 6 | 1.3832 | 67.68 | 2 | 248.4 | 2.3 | 70.7 | 4.6 |
| −6 1 3 | 1.3593 | 69.04 | 2 | 190.6 | 1.3 | 66.3 | 3.9 |

### Limits

As a test, six supercells were drawn from the harmonic phonons' own distribution of displacements, with zero-point motion. This is the rms force that the harmonic constants miss in them, as a share of the whole, at the first of 100, 300 and 600 K where it passes 40%. The test's supercell is smaller than the phonons', and has harmonic constants of its own. A large share need not shift an element's mean frequency much.

| T (K) | All atoms of F3-1 | O | K | V | Ag | Au | Tl |
| --- | --- | --- | --- | --- | --- | --- | --- |
| 300 | 26% | 25% | 30% | 25% | 49% | 25% | 69% |

Texture, absorption, anomalous scattering and diffuse scattering are left out. For Tl in F3-1 69% of the rms force isn't harmonic at 300 K, so that element's motion is rough from there. No separate long-range electric term is added to the phonons, so the splitting of longitudinal from transverse optical modes is missing at Γ and rough near it.

## Local structure and the atoms' vibrations of polymorph F3-1

The phonons here are calculated in the learned interatomic potential that was used for the structure search.

Total scattering and X-ray absorption fine structure see distances between atoms, blurred by vibration. Neighbours tend to move together, so the blur is less than their separate motions would give. For two atoms joined by the unit vector d, the mean square relative displacement is σ² = d·U₁·d + d·U₂·d − 2⟨(d·u₁)(d·u₂)⟩, where U is an atom's own mean square displacement and the last term is summed over all the phonons with their phases.

### Polymorph F3-1

The phonons are the learned potential's, from a supercell of 3180 atoms and a mesh of 8×6×6 wave vectors. Distances are those of its static structure, with no thermal expansion.

#### Near contacts

Each row is a set of contacts that symmetry makes equal, in the first shell of its two elements. Two elements are listed if their shortest distance is within 1.25 times the larger of their nearest-neighbour distances. A shell ends at the widest gap in their distances that begins within 1.35 times the shortest. σ² is in Å². The last column is the share of the two atoms' separate motion at 300 K that their moving together removes.

| Pair | Length (Å) | In the primitive cell | σ² at 20 K | σ² at 100 K | σ² at 200 K | σ² at 300 K | σ² at 450 K | σ² at 600 K | Correlation |
| --- | --- | --- | --- | --- | --- | --- | --- | --- | --- |
| K–O | 2.619 | 1 | 0.0050 | 0.0057 | 0.0079 | 0.0106 | 0.0150 | 0.0195 | 48% |
| K–O | 2.658 | 1 | 0.0053 | 0.0061 | 0.0086 | 0.0116 | 0.0165 | 0.0216 | 43% |
| K–O | 2.672 | 1 | 0.0053 | 0.0062 | 0.0090 | 0.0123 | 0.0176 | 0.0230 | 40% |
| K–O | 2.683 | 1 | 0.0054 | 0.0064 | 0.0093 | 0.0127 | 0.0182 | 0.0238 | 41% |
| K–O | 2.692 | 1 | 0.0059 | 0.0072 | 0.0106 | 0.0146 | 0.0209 | 0.0275 | 54% |
| K–O | 2.757 | 1 | 0.0065 | 0.0083 | 0.0126 | 0.0175 | 0.0253 | 0.0333 | 44% |
| K–O | 2.812 | 1 | 0.0067 | 0.0087 | 0.0136 | 0.0192 | 0.0278 | 0.0367 | 27% |
| K–O | 2.812 | 1 | 0.0074 | 0.0094 | 0.0146 | 0.0205 | 0.0299 | 0.0394 | 38% |
| K–O | 2.816 | 1 | 0.0066 | 0.0085 | 0.0132 | 0.0186 | 0.0270 | 0.0355 | 29% |
| K–O | 2.848 | 1 | 0.0076 | 0.0098 | 0.0153 | 0.0216 | 0.0314 | 0.0415 | 33% |
| K–O | 2.859 | 1 | 0.0071 | 0.0098 | 0.0158 | 0.0224 | 0.0327 | 0.0432 | 24% |
| K–O | 2.860 | 1 | 0.0077 | 0.0106 | 0.0171 | 0.0243 | 0.0356 | 0.0470 | 32% |
| K–O | 2.862 | 1 | 0.0074 | 0.0099 | 0.0157 | 0.0222 | 0.0324 | 0.0427 | 26% |
| K–O | 2.914 | 1 | 0.0080 | 0.0110 | 0.0177 | 0.0252 | 0.0368 | 0.0486 | 29% |
| K–O | 2.928 | 1 | 0.0071 | 0.0092 | 0.0142 | 0.0200 | 0.0291 | 0.0383 | 26% |
| K–O | 2.955 | 1 | 0.0090 | 0.0125 | 0.0206 | 0.0295 | 0.0433 | 0.0573 | 23% |
| K–O | 3.009 | 1 | 0.0088 | 0.0126 | 0.0209 | 0.0300 | 0.0440 | 0.0583 | 17% |
| K–O | 3.193 | 1 | 0.0074 | 0.0102 | 0.0164 | 0.0233 | 0.0341 | 0.0450 | 18% |
| K–O | 3.208 | 1 | 0.0078 | 0.0108 | 0.0175 | 0.0249 | 0.0364 | 0.0481 | 18% |
| K–O | 3.398 | 1 | 0.0076 | 0.0103 | 0.0165 | 0.0233 | 0.0341 | 0.0450 | 20% |
| V–O | 1.618 | 1 | 0.0015 | 0.0015 | 0.0015 | 0.0016 | 0.0017 | 0.0019 | 92% |
| V–O | 1.621 | 1 | 0.0015 | 0.0015 | 0.0015 | 0.0016 | 0.0018 | 0.0020 | 91% |
| V–O | 1.623 | 1 | 0.0015 | 0.0015 | 0.0015 | 0.0016 | 0.0017 | 0.0020 | 93% |
| V–O | 1.628 | 1 | 0.0015 | 0.0015 | 0.0015 | 0.0016 | 0.0017 | 0.0020 | 90% |
| V–O | 1.630 | 1 | 0.0015 | 0.0015 | 0.0016 | 0.0016 | 0.0018 | 0.0020 | 93% |
| V–O | 1.634 | 1 | 0.0016 | 0.0016 | 0.0016 | 0.0016 | 0.0018 | 0.0021 | 90% |
| V–O | 1.635 | 1 | 0.0015 | 0.0015 | 0.0016 | 0.0016 | 0.0018 | 0.0020 | 91% |
| V–O | 1.642 | 1 | 0.0016 | 0.0016 | 0.0016 | 0.0016 | 0.0018 | 0.0020 | 91% |
| V–O | 1.648 | 1 | 0.0016 | 0.0016 | 0.0016 | 0.0017 | 0.0018 | 0.0021 | 92% |
| V–O | 1.649 | 1 | 0.0016 | 0.0016 | 0.0016 | 0.0017 | 0.0018 | 0.0021 | 92% |
| V–O | 1.650 | 1 | 0.0016 | 0.0016 | 0.0016 | 0.0017 | 0.0019 | 0.0022 | 89% |
| V–O | 1.651 | 1 | 0.0016 | 0.0016 | 0.0016 | 0.0017 | 0.0019 | 0.0022 | 90% |
| V–O | 1.658 | 1 | 0.0016 | 0.0016 | 0.0017 | 0.0017 | 0.0019 | 0.0022 | 92% |
| V–O | 1.660 | 1 | 0.0016 | 0.0017 | 0.0017 | 0.0018 | 0.0020 | 0.0024 | 88% |
| V–O | 1.664 | 1 | 0.0017 | 0.0017 | 0.0017 | 0.0018 | 0.0021 | 0.0024 | 89% |
| V–O | 1.670 | 1 | 0.0017 | 0.0017 | 0.0017 | 0.0018 | 0.0020 | 0.0024 | 87% |
| V–O | 1.696 | 1 | 0.0018 | 0.0018 | 0.0019 | 0.0020 | 0.0023 | 0.0026 | 87% |
| V–O | 1.713 | 1 | 0.0018 | 0.0018 | 0.0018 | 0.0019 | 0.0022 | 0.0026 | 87% |
| V–O | 1.723 | 1 | 0.0019 | 0.0019 | 0.0020 | 0.0021 | 0.0024 | 0.0029 | 90% |
| V–O | 1.730 | 1 | 0.0018 | 0.0018 | 0.0019 | 0.0020 | 0.0023 | 0.0027 | 87% |
| V–O | 1.737 | 1 | 0.0019 | 0.0020 | 0.0021 | 0.0022 | 0.0027 | 0.0032 | 86% |
| V–O | 1.749 | 1 | 0.0020 | 0.0021 | 0.0021 | 0.0023 | 0.0028 | 0.0033 | 88% |
| V–O | 1.751 | 1 | 0.0021 | 0.0021 | 0.0022 | 0.0024 | 0.0029 | 0.0034 | 88% |
| V–O | 1.830 | 1 | 0.0026 | 0.0027 | 0.0032 | 0.0038 | 0.0050 | 0.0062 | 65% |
| V–O | 1.833 | 1 | 0.0023 | 0.0023 | 0.0025 | 0.0027 | 0.0034 | 0.0041 | 80% |
| V–O | 1.840 | 1 | 0.0023 | 0.0024 | 0.0026 | 0.0030 | 0.0037 | 0.0046 | 71% |
| V–O | 1.854 | 1 | 0.0026 | 0.0027 | 0.0030 | 0.0036 | 0.0047 | 0.0058 | 68% |
| V–O | 1.856 | 1 | 0.0023 | 0.0024 | 0.0026 | 0.0030 | 0.0038 | 0.0047 | 73% |
| V–O | 1.859 | 1 | 0.0025 | 0.0026 | 0.0029 | 0.0034 | 0.0043 | 0.0053 | 70% |
| V–O | 1.859 | 1 | 0.0026 | 0.0027 | 0.0031 | 0.0036 | 0.0047 | 0.0058 | 66% |
| V–O | 1.860 | 1 | 0.0026 | 0.0028 | 0.0032 | 0.0038 | 0.0049 | 0.0061 | 66% |
| V–O | 1.863 | 1 | 0.0026 | 0.0027 | 0.0030 | 0.0036 | 0.0046 | 0.0058 | 66% |
| V–O | 1.866 | 1 | 0.0022 | 0.0023 | 0.0025 | 0.0028 | 0.0034 | 0.0042 | 73% |
| V–O | 1.867 | 1 | 0.0025 | 0.0026 | 0.0028 | 0.0033 | 0.0042 | 0.0052 | 71% |
| V–O | 1.871 | 1 | 0.0026 | 0.0028 | 0.0031 | 0.0037 | 0.0048 | 0.0061 | 67% |
| V–O | 1.881 | 1 | 0.0024 | 0.0024 | 0.0027 | 0.0030 | 0.0038 | 0.0047 | 73% |
| V–O | 1.882 | 1 | 0.0028 | 0.0029 | 0.0035 | 0.0042 | 0.0056 | 0.0070 | 63% |
| V–O | 1.883 | 1 | 0.0025 | 0.0025 | 0.0028 | 0.0033 | 0.0041 | 0.0051 | 70% |
| V–O | 1.889 | 1 | 0.0023 | 0.0024 | 0.0026 | 0.0029 | 0.0036 | 0.0044 | 71% |
| V–O | 1.896 | 1 | 0.0028 | 0.0029 | 0.0034 | 0.0041 | 0.0053 | 0.0067 | 64% |
| V–O | 1.899 | 1 | 0.0025 | 0.0025 | 0.0028 | 0.0032 | 0.0041 | 0.0050 | 70% |
| V–O | 1.900 | 1 | 0.0025 | 0.0026 | 0.0028 | 0.0033 | 0.0041 | 0.0051 | 70% |
| V–O | 1.903 | 1 | 0.0025 | 0.0025 | 0.0028 | 0.0032 | 0.0041 | 0.0050 | 70% |
| V–O | 1.909 | 1 | 0.0027 | 0.0028 | 0.0033 | 0.0039 | 0.0051 | 0.0064 | 67% |
| V–O | 1.910 | 1 | 0.0025 | 0.0025 | 0.0028 | 0.0032 | 0.0040 | 0.0050 | 70% |
| V–O | 1.912 | 1 | 0.0025 | 0.0026 | 0.0029 | 0.0034 | 0.0043 | 0.0054 | 70% |
| V–O | 1.913 | 1 | 0.0025 | 0.0026 | 0.0029 | 0.0034 | 0.0043 | 0.0054 | 71% |
| V–O | 1.921 | 1 | 0.0026 | 0.0027 | 0.0030 | 0.0035 | 0.0045 | 0.0056 | 70% |
| Ag–O | 2.226 | 1 | 0.0036 | 0.0041 | 0.0055 | 0.0073 | 0.0102 | 0.0133 | 65% |
| Ag–O | 2.226 | 1 | 0.0036 | 0.0040 | 0.0052 | 0.0068 | 0.0094 | 0.0122 | 65% |
| Ag–O | 2.317 | 1 | 0.0043 | 0.0052 | 0.0077 | 0.0106 | 0.0151 | 0.0198 | 70% |
| Ag–O | 2.334 | 1 | 0.0044 | 0.0055 | 0.0083 | 0.0115 | 0.0165 | 0.0217 | 70% |
| Ag–O | 2.348 | 1 | 0.0043 | 0.0055 | 0.0081 | 0.0112 | 0.0161 | 0.0212 | 58% |
| Ag–O | 2.356 | 1 | 0.0045 | 0.0057 | 0.0086 | 0.0119 | 0.0172 | 0.0225 | 64% |
| Ag–O | 2.359 | 1 | 0.0045 | 0.0058 | 0.0087 | 0.0121 | 0.0174 | 0.0229 | 55% |
| Ag–O | 2.363 | 1 | 0.0046 | 0.0059 | 0.0088 | 0.0123 | 0.0177 | 0.0232 | 54% |
| Ag–O | 2.403 | 1 | 0.0049 | 0.0066 | 0.0103 | 0.0144 | 0.0209 | 0.0275 | 48% |
| Ag–O | 2.424 | 1 | 0.0051 | 0.0071 | 0.0113 | 0.0160 | 0.0233 | 0.0307 | 44% |
| Ag–O | 2.483 | 1 | 0.0060 | 0.0090 | 0.0148 | 0.0211 | 0.0309 | 0.0409 | 42% |
| Ag–O | 2.484 | 1 | 0.0054 | 0.0079 | 0.0127 | 0.0181 | 0.0264 | 0.0348 | 39% |
| Ag–O | 2.500 | 1 | 0.0054 | 0.0074 | 0.0117 | 0.0165 | 0.0239 | 0.0316 | 46% |
| Ag–O | 2.504 | 1 | 0.0055 | 0.0084 | 0.0139 | 0.0198 | 0.0291 | 0.0384 | 41% |
| Ag–O | 2.514 | 1 | 0.0053 | 0.0072 | 0.0113 | 0.0159 | 0.0232 | 0.0305 | 49% |
| Ag–O | 2.522 | 1 | 0.0055 | 0.0081 | 0.0132 | 0.0188 | 0.0274 | 0.0362 | 44% |
| Ag–O | 2.530 | 1 | 0.0055 | 0.0074 | 0.0116 | 0.0163 | 0.0237 | 0.0313 | 48% |
| Ag–O | 2.531 | 1 | 0.0056 | 0.0078 | 0.0125 | 0.0176 | 0.0257 | 0.0339 | 45% |
| Ag–O | 2.557 | 1 | 0.0061 | 0.0096 | 0.0159 | 0.0229 | 0.0335 | 0.0443 | 39% |
| Ag–O | 2.580 | 1 | 0.0060 | 0.0101 | 0.0173 | 0.0250 | 0.0367 | 0.0486 | 33% |
| Ag–O | 2.588 | 1 | 0.0067 | 0.0113 | 0.0194 | 0.0281 | 0.0413 | 0.0548 | 25% |
| Ag–O | 2.720 | 1 | 0.0071 | 0.0133 | 0.0235 | 0.0342 | 0.0505 | 0.0670 | 15% |
| Au–O | 1.976 | 1 | 0.0019 | 0.0020 | 0.0021 | 0.0024 | 0.0030 | 0.0037 | 85% |
| Au–O | 1.978 | 1 | 0.0020 | 0.0020 | 0.0021 | 0.0024 | 0.0030 | 0.0037 | 85% |
| Au–O | 1.988 | 1 | 0.0020 | 0.0021 | 0.0022 | 0.0025 | 0.0032 | 0.0039 | 85% |
| Au–O | 1.991 | 1 | 0.0020 | 0.0021 | 0.0022 | 0.0026 | 0.0032 | 0.0040 | 85% |
| Au–O | 1.995 | 1 | 0.0020 | 0.0021 | 0.0023 | 0.0026 | 0.0033 | 0.0041 | 84% |
| Au–O | 2.012 | 1 | 0.0021 | 0.0021 | 0.0023 | 0.0026 | 0.0033 | 0.0041 | 85% |
| Au–O | 2.046 | 1 | 0.0025 | 0.0025 | 0.0029 | 0.0034 | 0.0045 | 0.0056 | 85% |
| Au–O | 2.064 | 1 | 0.0024 | 0.0025 | 0.0029 | 0.0035 | 0.0046 | 0.0058 | 84% |
| Tl–O | 2.632 | 1 | 0.0048 | 0.0073 | 0.0118 | 0.0167 | 0.0244 | 0.0322 | 46% |
| Tl–O | 2.663 | 1 | 0.0053 | 0.0083 | 0.0138 | 0.0197 | 0.0289 | 0.0381 | 47% |
| Tl–O | 2.705 | 1 | 0.0061 | 0.0110 | 0.0190 | 0.0275 | 0.0405 | 0.0537 | 43% |
| Tl–O | 2.747 | 1 | 0.0053 | 0.0086 | 0.0144 | 0.0206 | 0.0303 | 0.0400 | 33% |
| Tl–O | 2.840 | 1 | 0.0073 | 0.0149 | 0.0267 | 0.0390 | 0.0579 | 0.0768 | 25% |
| Tl–O | 2.840 | 1 | 0.0058 | 0.0102 | 0.0176 | 0.0255 | 0.0375 | 0.0497 | 27% |
| Tl–O | 2.852 | 1 | 0.0072 | 0.0144 | 0.0257 | 0.0376 | 0.0557 | 0.0740 | 21% |
| Tl–O | 2.875 | 1 | 0.0066 | 0.0139 | 0.0250 | 0.0365 | 0.0540 | 0.0716 | 20% |
| Tl–O | 2.902 | 1 | 0.0062 | 0.0106 | 0.0182 | 0.0263 | 0.0387 | 0.0513 | 20% |
| Tl–O | 2.962 | 1 | 0.0066 | 0.0137 | 0.0244 | 0.0357 | 0.0529 | 0.0702 | 19% |
| Tl–O | 3.072 | 1 | 0.0098 | 0.0250 | 0.0468 | 0.0692 | 0.1031 | 0.1372 | 0% |
| Tl–O | 3.130 | 1 | 0.0070 | 0.0139 | 0.0248 | 0.0362 | 0.0536 | 0.0711 | 8% |

Where a shell is narrow, a measurement sees its thermal σ² and the static variance of its lengths added together. By kind, and split at any gap of over 0.2 Å, these are:

| Pair | Contacts in the primitive cell | Mean length (Å) | Static variance (Å²) | Thermal σ² at 20 K (Å²) | At 300 K | Range of lengths (Å) | Range of σ² at 300 K |
| --- | --- | --- | --- | --- | --- | --- | --- |
| K–O | 20 | 2.878 | 0.0382 | 0.0070 | 0.0202 | 2.619 to 3.398 | 0.0106 to 0.0300 |
| V–O | 48 | 1.778 | 0.0122 | 0.0021 | 0.0026 | 1.618 to 1.921 | 0.0016 to 0.0042 |
| Ag–O | 22 | 2.449 | 0.0145 | 0.0052 | 0.0167 | 2.226 to 2.720 | 0.0068 to 0.0342 |
| Au–O | 8 | 2.006 | 0.0009 | 0.0021 | 0.0028 | 1.976 to 2.064 | 0.0024 to 0.0035 |
| Tl–O | 12 | 2.852 | 0.0215 | 0.0065 | 0.0325 | 2.632 to 3.130 | 0.0167 to 0.0692 |

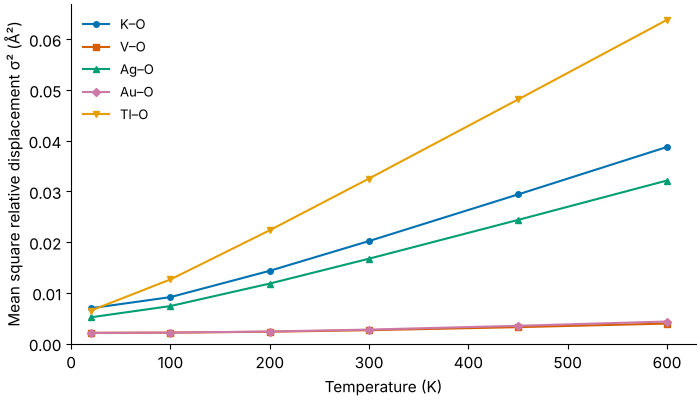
The mean σ² of each kind of near contact in F3-1. A stiff bond has a small value that rises slowly.

#### Pair distribution

Every pair within 13.5 Å adds a Gaussian of variance σ² at its distance. With ρᵢⱼ(r) the pairs of two elements per Å and per atom, each counted from both of its atoms, ρ the atoms per Å³ and w an element's weight, G(r) = Σ wᵢ·wⱼ·ρᵢⱼ(r)/(⟨w⟩²·r) − 4πr·ρ. Here ρ = 1/13.582. For X-rays w is taken as the atomic number, and for neutrons it is the natural element's scattering length in pymatgen's table. That length is negative for V, whose pairs with the other elements give negative peaks. At 300 K, in 1/Å²:

| r (Å) | X-rays | neutrons |
| --- | --- | --- |
| 1.20 | −1.11 | −1.11 |
| 1.30 | −1.20 | −1.20 |
| 1.40 | −1.30 | −1.30 |
| 1.50 | −1.38 | −1.39 |
| 1.60 | −0.67 | −1.68 |
| 1.70 | −0.66 | −1.79 |
| 1.80 | −0.95 | −1.84 |
| 1.90 | −0.40 | −1.65 |
| 2.00 | −0.22 | −0.13 |
| 2.10 | −1.21 | −1.42 |
| 2.20 | −1.44 | −1.55 |
| 2.30 | −1.37 | −0.91 |
| 2.40 | −1.30 | 0.03 |
| 2.50 | −1.32 | 0.59 |
| 2.60 | −1.13 | 2.92 |
| 2.70 | −0.73 | 5.43 |
| 2.80 | −0.55 | 4.20 |
| 2.90 | −0.51 | 1.54 |
| 3.00 | 0.09 | 0.08 |
| 3.10 | 0.81 | −0.59 |
| 3.20 | 1.01 | −0.92 |
| 3.30 | 1.71 | −0.91 |
| 3.40 | 2.30 | −0.74 |
| 3.50 | 2.26 | −0.28 |
| 3.60 | 2.45 | 0.01 |
| 3.70 | 1.98 | −0.59 |
| 3.80 | 1.86 | −1.03 |
| 3.90 | 1.55 | −1.09 |
| 4.00 | 1.10 | −0.78 |
| 4.10 | 0.80 | −0.67 |
| 4.20 | 0.15 | −0.63 |
| 4.30 | −1.02 | −0.55 |
| 4.40 | −2.00 | −0.34 |
| 4.50 | −2.39 | 0.11 |
| 4.60 | −2.26 | 0.55 |
| 4.70 | −1.78 | 0.64 |
| 4.80 | −0.99 | 0.62 |
| 4.90 | −0.27 | 0.59 |
| 5.00 | −0.10 | 0.66 |
| 5.10 | −0.36 | 0.84 |
| 5.20 | −0.72 | 0.73 |
| 5.30 | −0.93 | 0.25 |
| 5.40 | −0.97 | −0.22 |
| 5.50 | −1.22 | −0.30 |
| 5.60 | −1.51 | 0.12 |
| 5.70 | −1.47 | 0.43 |
| 5.80 | −0.65 | 0.29 |
| 5.90 | 0.94 | −0.03 |
| 6.00 | 2.41 | −0.17 |
| 6.10 | 2.93 | −0.31 |
| 6.20 | 2.59 | −0.55 |
| 6.30 | 1.82 | −0.69 |
| 6.40 | 0.76 | −0.84 |
| 6.50 | −0.28 | −1.08 |
| 6.60 | −0.72 | −1.13 |
| 6.70 | −0.58 | −0.78 |
| 6.80 | −0.18 | −0.15 |
| 6.90 | 0.35 | 0.43 |
| 7.00 | 0.80 | 0.73 |
| 7.10 | 0.99 | 0.77 |
| 7.20 | 0.70 | 0.37 |
| 7.30 | 0.06 | −0.08 |
| 7.40 | −0.56 | 0.01 |
| 7.50 | −1.02 | 0.43 |
| 7.60 | −1.26 | 1.11 |
| 7.70 | −1.09 | 1.71 |
| 7.80 | −0.63 | 1.62 |
| 7.90 | −0.30 | 1.04 |
| 8.00 | −0.58 | 0.32 |

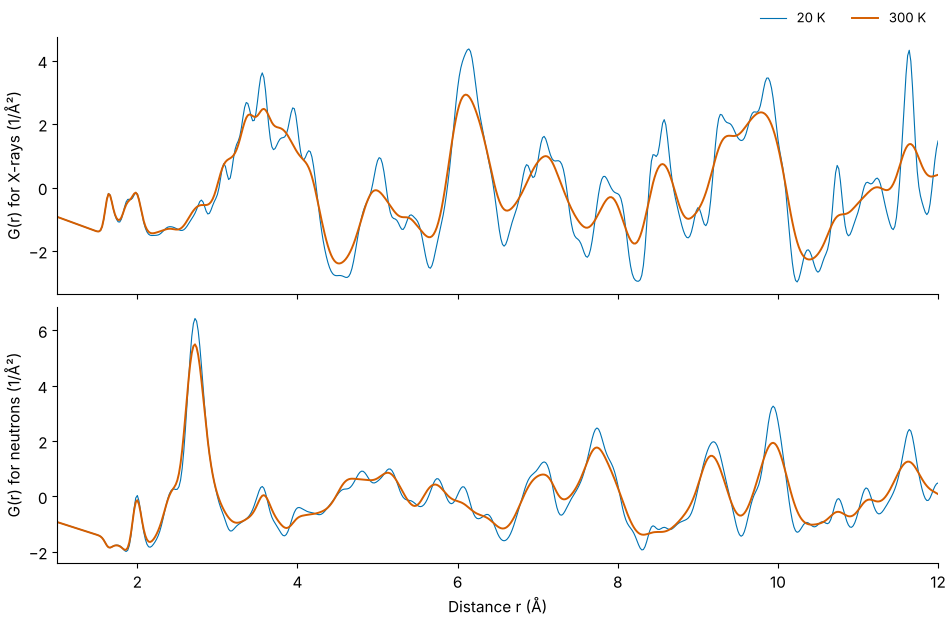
The reduced pair distribution function of F3-1 at 20 and 300 K, weighted for X-rays and for neutrons. The peaks' widths come from harmonic vibration alone, with no instrument's blur.

#### Kinetic energies and isotopes

An atom's kinetic energy K is half of its share of every mode's energy, and its mean force constant is its mass times its mean square angular frequency. K exceeds the classical 3kT/2 by an amount that, when hot, goes as the force constant over the mass, so among one element's sites the stiffest draws the heavy isotopes most. Modes too soft to count elsewhere are given their classical energy here. For a nominal isotope one unit heavier than the element's mean mass m, whether or not it has one, ln β = (K/kT − 3/2)/(m + 1), to first order in the mass. For the first site below at 300 K that is (56.106/25.852 − 1.5)/(16.00 + 1) = 39.43×10⁻³. Between two phases at equilibrium the difference of their 1000 ln β is the vibrational part of the fractionation, per thousand. In the heaviest elements the nucleus's size matters more.

| Element | Atoms | Nearest neighbour (Å) | K at 20 K (meV) | K at 300 K | K at 600 K | Force constant (N/m) | 1000 ln β at 300 K | At 600 K |
| --- | --- | --- | --- | --- | --- | --- | --- | --- |
| O | 1 | 1.856 | 44.132 | 56.106 | 87.115 | 252 | 39.43 | 10.88 |
| O | 1 | 1.670 | 40.661 | 55.273 | 86.931 | 251 | 37.53 | 10.67 |
| O | 1 | 1.658 | 37.089 | 53.772 | 86.120 | 230 | 34.12 | 9.74 |
| O | 1 | 1.730 | 42.294 | 55.803 | 87.072 | 253 | 38.74 | 10.83 |
| O | 1 | 1.854 | 41.194 | 54.312 | 86.088 | 225 | 35.35 | 9.71 |
| O | 1 | 1.628 | 38.370 | 54.690 | 86.749 | 248 | 36.21 | 10.46 |
| O | 1 | 1.881 | 43.678 | 55.743 | 86.875 | 245 | 38.60 | 10.60 |
| O | 1 | 1.650 | 39.568 | 55.007 | 86.854 | 250 | 36.93 | 10.58 |
| O | 1 | 1.866 | 46.219 | 57.394 | 87.843 | 271 | 42.36 | 11.70 |
| O | 1 | 1.749 | 40.366 | 54.406 | 86.228 | 229 | 35.56 | 9.87 |
| O | 1 | 1.618 | 39.090 | 55.205 | 87.095 | 258 | 37.38 | 10.85 |
| O | 1 | 1.642 | 38.575 | 54.510 | 86.587 | 243 | 35.80 | 10.28 |
| O | 1 | 1.867 | 42.786 | 55.095 | 86.501 | 235 | 37.13 | 10.18 |
| O | 1 | 1.737 | 40.920 | 54.504 | 86.247 | 229 | 35.79 | 9.89 |
| O | 1 | 1.648 | 37.557 | 54.201 | 86.415 | 238 | 35.10 | 10.08 |
| O | 1 | 1.713 | 43.066 | 56.352 | 87.440 | 263 | 39.99 | 11.25 |
| O | 1 | 1.859 | 40.844 | 53.887 | 85.811 | 217 | 34.38 | 9.39 |
| O | 1 | 1.651 | 38.396 | 54.212 | 86.360 | 236 | 35.12 | 10.02 |
| O | 1 | 1.910 | 43.385 | 55.439 | 86.682 | 240 | 37.91 | 10.38 |
| O | 1 | 1.664 | 39.278 | 54.514 | 86.493 | 239 | 35.81 | 10.17 |
| O | 1 | 1.840 | 42.752 | 55.286 | 86.658 | 240 | 37.56 | 10.36 |
| O | 1 | 1.723 | 41.094 | 55.053 | 86.649 | 241 | 37.03 | 10.35 |
| O | 1 | 1.623 | 39.055 | 55.119 | 87.020 | 256 | 37.18 | 10.77 |
| O | 1 | 1.630 | 39.574 | 55.058 | 86.918 | 252 | 37.05 | 10.65 |
| O | 1 | 1.830 | 40.146 | 53.689 | 85.728 | 215 | 33.93 | 9.30 |
| O | 1 | 1.660 | 41.008 | 55.507 | 87.079 | 255 | 38.07 | 10.83 |
| O | 1 | 1.635 | 37.801 | 54.550 | 86.678 | 246 | 35.89 | 10.38 |
| O | 1 | 1.833 | 42.893 | 55.186 | 86.506 | 235 | 37.34 | 10.18 |
| O | 1 | 1.863 | 42.135 | 54.747 | 86.316 | 230 | 36.34 | 9.97 |
| O | 1 | 1.634 | 38.245 | 54.350 | 86.503 | 241 | 35.44 | 10.18 |
| O | 1 | 1.883 | 42.509 | 54.983 | 86.433 | 233 | 36.88 | 10.10 |
| O | 1 | 1.696 | 40.345 | 54.412 | 86.275 | 231 | 35.58 | 9.92 |
| O | 1 | 1.889 | 46.365 | 57.349 | 87.782 | 269 | 42.26 | 11.64 |
| O | 1 | 1.751 | 40.580 | 54.462 | 86.239 | 229 | 35.69 | 9.88 |
| O | 1 | 1.621 | 38.342 | 54.635 | 86.723 | 248 | 36.08 | 10.43 |
| O | 1 | 1.649 | 38.286 | 54.239 | 86.400 | 238 | 35.18 | 10.06 |
| K | 1 | 2.619 | 12.516 | 40.273 | 78.312 | 47 | 1.44 | 0.36 |
| K | 1 | 2.658 | 12.290 | 40.218 | 78.284 | 45 | 1.39 | 0.35 |
| V | 1 | 1.650 | 34.194 | 51.609 | 84.776 | 613 | 9.56 | 2.69 |
| V | 1 | 1.628 | 33.121 | 50.455 | 84.046 | 548 | 8.70 | 2.42 |
| V | 1 | 1.642 | 34.821 | 51.767 | 84.853 | 619 | 9.67 | 2.72 |
| V | 1 | 1.618 | 34.089 | 51.331 | 84.588 | 596 | 9.35 | 2.62 |
| V | 1 | 1.648 | 34.594 | 51.825 | 84.894 | 623 | 9.72 | 2.73 |
| V | 1 | 1.651 | 33.899 | 50.873 | 84.256 | 564 | 9.01 | 2.49 |
| V | 1 | 1.630 | 33.919 | 51.035 | 84.382 | 577 | 9.13 | 2.54 |
| V | 1 | 1.623 | 34.648 | 51.611 | 84.737 | 608 | 9.56 | 2.67 |
| V | 1 | 1.635 | 34.095 | 51.377 | 84.619 | 598 | 9.38 | 2.63 |
| V | 1 | 1.634 | 33.280 | 50.538 | 84.079 | 550 | 8.76 | 2.43 |
| V | 1 | 1.649 | 34.950 | 51.922 | 84.943 | 627 | 9.79 | 2.75 |
| V | 1 | 1.621 | 32.977 | 50.247 | 83.908 | 536 | 8.54 | 2.37 |
| Ag | 1 | 2.356 | 7.741 | 39.390 | 77.865 | 53 | 0.22 | 0.05 |
| Ag | 1 | 2.334 | 7.609 | 39.385 | 77.862 | 53 | 0.22 | 0.05 |
| Ag | 1 | 2.317 | 7.529 | 39.376 | 77.858 | 52 | 0.21 | 0.05 |
| Ag | 1 | 2.226 | 8.307 | 39.600 | 77.974 | 72 | 0.29 | 0.07 |
| Au | 1 | 2.046 | 8.870 | 39.844 | 78.105 | 173 | 0.21 | 0.05 |
| Au | 1 | 1.978 | 8.490 | 39.990 | 78.191 | 202 | 0.24 | 0.06 |
| Au | 1 | 1.976 | 8.625 | 40.020 | 78.207 | 207 | 0.24 | 0.06 |
| Au | 1 | 1.991 | 8.794 | 39.986 | 78.188 | 201 | 0.24 | 0.06 |
| Tl | 1 | 2.632 | 4.256 | 38.935 | 77.635 | 26 | 0.03 | 0.01 |
| Tl | 1 | 2.663 | 4.342 | 38.941 | 77.639 | 27 | 0.03 | 0.01 |

### Limits

As a test, six supercells were drawn from the harmonic phonons' own distribution of displacements, with zero-point motion. This is the rms force that the harmonic constants miss in them, as a share of the whole, at the first of 100, 300 and 600 K where it passes 40%. The test's supercell is smaller than the phonons', and has harmonic constants of its own. A large share need not shift an element's mean frequency much.

| T (K) | All atoms of F3-1 | O | K | V | Ag | Au | Tl |
| --- | --- | --- | --- | --- | --- | --- | --- |
| 300 | 26% | 25% | 30% | 25% | 49% | 25% | 69% |

The motion is harmonic, so the peaks are symmetric. These values have no error bar of their own. For Tl in F3-1 69% of the rms force isn't harmonic at 300 K, so that element's motion is rough from there. No separate long-range electric term is added to the phonons, so the splitting of longitudinal from transverse optical modes is missing at Γ and rough near it. The list of V–O contacts stops at a gap after 1.921 Å. The next, at 2.014 Å, is still a close one, so the count doesn't give the coordination number.

## Optical properties of KTlV6Ag2Au2O18 in polymorph F3-1

It is one ordered structure, in space group P1.

#### Set-up

The cell has 60 atoms, and these vectors in Å, which fix the axes x, y and z and all fractional coordinates: a₁ = (8.4370, 0.0339, 0.0080); a₂ = (-0.6792, 9.8604, 0.0417); a₃ = (-1.8217, -4.0388, 9.6769). The ground state is that of r²SCAN+rVV10 in VASP, at 600 eV on a 2×2×2 mesh, with 572 valence electrons.

```
       N       E                     dE             d eps       ncg     rms          rms(c)
DAV:   1    -0.911874570063E+03   -0.91187E+03   -0.13738E+01  9648   0.259E+01    0.108E+01
DAV:   2    -0.912268756035E+03   -0.39419E+00   -0.43487E+00 10176   0.284E+01    0.107E+01
DAV:   3    -0.911270098769E+03    0.99866E+00   -0.15116E+00 10184   0.196E+01    0.432E+00
DAV:   4    -0.911299302662E+03   -0.29204E-01   -0.36071E-01 10208   0.554E+00    0.153E+00
DAV:   5    -0.911280908418E+03    0.18394E-01   -0.12984E-01 10200   0.455E+00    0.787E-01
DAV:   6    -0.911277820479E+03    0.30879E-02   -0.28297E-02 10392   0.167E+00    0.441E-01
DAV:   7    -0.911278356301E+03   -0.53582E-03   -0.93179E-03 10688   0.729E-01    0.241E-01
DAV:   8    -0.911278503886E+03   -0.14759E-03   -0.31905E-03  9824   0.627E-01    0.153E-01
DAV:   9    -0.911278408233E+03    0.95653E-04   -0.90178E-04  9072   0.319E-01    0.733E-02
DAV:  10    -0.911278442799E+03   -0.34567E-04   -0.35820E-04  8336   0.138E-01    0.249E-02
DAV:  11    -0.911278444950E+03   -0.21506E-05   -0.10246E-04  5528   0.108E-01
   1 F= -.91127844E+03 E0= -.91127844E+03  d E =-.177031E-62
```

Its density was then held while many empty bands were found on other meshes. ε₂ is the sum of the squared dipoles of all the vertical transitions at each energy, broadened by Gaussians of 0.1 eV, since tetrahedra need too much memory in so large a cell. This treats electrons and holes as independent, so it has no excitons, no local fields and no transitions that need a phonon. These are the optical run's main settings.

```
ENCUT = 600
NBANDS = 516
ISMEAR = 0
SIGMA = 0.1
METAGGA = R2SCAN
LUSE_VDW = True
BPARAM = 11.95
CPARAM = 0.0093
ICHARG = 11
LOPTICS = True
OMEGAMAX = 120
NEDOS = 12001
CSHIFT = 1e-06
```

#### Convergence

On the 2×2×1 mesh VASP's real part begins with the static tensor:

```
  frequency dependent      REAL DIELECTRIC FUNCTION (independent particle, no local field effects) density-density
     E(ev)        X           Y           Z
    0.000000    6.631890    6.902377    6.251081
```

On the 3×3×2 mesh VASP's real part begins with the static tensor:

```
  frequency dependent      REAL DIELECTRIC FUNCTION (independent particle, no local field effects) density-density
     E(ev)        X           Y           Z
    0.000000    6.619794    6.879295    6.200939
```

| Mesh | Distinct points | Bands | Complete to (eV) | Least direct gap (eV) | ε₁(0) along x | Along y | Along z | Mean |
| --- | --- | --- | --- | --- | --- | --- | --- | --- |
| 2×2×1 | 4 | 520 | 22.79 | 1.551 | 6.630 | 6.901 | 6.249 | 6.593 |
| 3×3×2 | 10 | 528 | 23.38 | 1.564 | 6.618 | 6.878 | 6.199 | 6.565 |

A run is complete up to its top band's lowest level, measured from the valence top. VASP rounds the number of bands up to suit its processors, so two meshes can have unlike numbers. The finer mesh is the one used from here on. As a check, the static limit was also summed directly from the dipoles at the mesh's points, as ε = 1 + (8π e²/V) Σ w r²/ΔE, where r² is the squared dipole as a mean over x, y and z, with e² = 14.400 eV Å, V = 806.85 Å³ and w each point's weight with its spins. That gives 6.565, against 6.567 from VASP. Up to 20 eV, where both runs are complete, this sum is 6.365 on the coarser mesh and 6.326 on the finer. The table shows how this sum and the oscillator strengths build up with the transitions' energy.

| Up to (eV) | ε₁(0) so far | Electrons' worth of strength |
| --- | --- | --- |
| 2 | 1.086 | 0.17 |
| 3 | 1.903 | 3.37 |
| 4 | 3.015 | 11.29 |
| 5 | 3.802 | 20.49 |
| 6 | 4.422 | 31.45 |
| 7 | 4.982 | 45.30 |
| 8 | 5.390 | 58.58 |
| 9 | 5.645 | 69.27 |
| 10 | 5.795 | 77.10 |
| 12 | 5.959 | 88.52 |
| 14 | 6.072 | 99.68 |
| 16 | 6.167 | 112.16 |
| 18 | 6.250 | 126.10 |
| 20 | 6.326 | 142.16 |
| 22 | 6.414 | 164.87 |
| 24 | 6.482 | 185.79 |
| 26 | 6.511 | 196.54 |
| 28 | 6.523 | 201.32 |
| 30 | 6.527 | 203.42 |
| all | 6.565 | 247.32 |

A complete set of bands would give about the cell's 572 electrons, so 325 are missing, all in transitions above 23.38 eV. One electron's strength at the energy ΔE adds (4π e² ħ²/mV)/ΔE² = 1.71 eV²/ΔE² to the static permittivity. So the permittivity here is too low, by at most 325 × 1.71/23.38² = 1.02, and by less as far as those transitions lie higher.

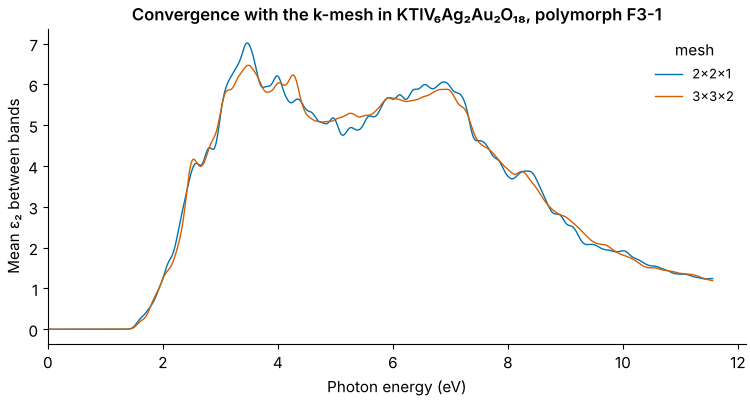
The mean ε₂ of transitions between bands on each k-mesh, as calculated, with no shift and no further smoothing.

#### The gap

The band edges were sought on the finer mesh and in a further run at the held density, at Γ and at the band edges' own points. These are VASP's levels in eV round the gap, where the edges and the least direct gap lie.

```
 k-point     1 :       0.0000    0.3333    0.0000
  band No.  band energies     occupation
    285       3.2847      2.00000
    286       3.4986      2.00000
    287       5.0629      0.00000
    288       5.2302      0.00000
```

So r²SCAN+rVV10 has the valence top at (0, 0.333, 0) and the conduction bottom at (0, 0.333, 0), and its gap is 5.0629 − 3.4986 = 1.564 eV. The least direct gap is 1.564 eV, at (0, 0.333, 0).

A semilocal functional tends to make gaps too narrow, so the levels were calculated again in the hybrid HSE06. A gap needs fewer k-points than a spectrum does. It was run at 500 eV on a 2×2×1 mesh, with the band edges' own points added at no weight where the mesh lacks them. r²SCAN was run first with the same settings and no rVV10, to give the starting orbitals and a gap to compare with.

```
 k-point     3 :       0.0000    0.5000    0.0000
  band No.  band energies     occupation
    285       3.2917      2.00000
    286       3.5202      2.00000
    287       5.0746      0.00000
    288       5.2432      0.00000
```

Its gap is 5.0746 − 3.5202 = 1.554 eV, and its least direct gap among these few points 1.554 eV. The hybrid then took these settings and cycles.

```
ENCUT = 500
NBANDS = 336
GGA = PE
LHFCALC = True
HFSCREEN = 0.20787
PRECFOCK = Fast
```

```
       N       E                     dE             d eps       ncg     rms          rms(c)
DAV:   1    -0.527803002121E+03   -0.52780E+03   -0.11294E+01  6128   0.323E+01    0.105E+01
DAV:   2    -0.527059549824E+03    0.74345E+00   -0.18817E+00  6288   0.145E+01    0.791E+00
DAV:   3    -0.527217700404E+03   -0.15815E+00   -0.87746E-01  6720   0.692E+00    0.658E+00
DAV:   4    -0.527149658671E+03    0.68042E-01   -0.18345E-01  6272   0.395E+00    0.481E+00
DAV:   5    -0.527162231448E+03   -0.12573E-01   -0.13246E-01  5920   0.181E+00    0.366E+00
DAV:   6    -0.527159442745E+03    0.27887E-02   -0.21010E-02  4912   0.150E+00    0.283E+00
DAV:   7    -0.527158478306E+03    0.96444E-03   -0.64951E-03  3520   0.778E-01    0.221E+00
DAV:   8    -0.527158294347E+03    0.18396E-03   -0.29839E-03  2896   0.508E-01
   1 F= -.52715829E+03 E0= -.52715829E+03  d E =-.836277E-38
```

These are its levels at every point that was run.

```
 k-point     1 :       0.0000    0.0000    0.0000
  band No.  band energies     occupation
    285       2.7257      2.00000
    286       3.0200      2.00000
    287       5.5382      0.00000
    288       5.7094      0.00000
 k-point     2 :       0.5000    0.0000    0.0000
  band No.  band energies     occupation
    285       2.6747      2.00000
    286       2.9684      2.00000
    287       5.5319      0.00000
    288       5.7169      0.00000
 k-point     3 :       0.0000    0.5000    0.0000
  band No.  band energies     occupation
    285       2.6567      2.00000
    286       3.0559      2.00000
    287       5.5057      0.00000
    288       5.6555      0.00000
 k-point     4 :       0.5000    0.5000    0.0000
  band No.  band energies     occupation
    285       2.5837      2.00000
    286       3.0147      2.00000
    287       5.5456      0.00000
    288       5.6688      0.00000
 k-point     5 :       0.0000    0.3333    0.0000
  band No.  band energies     occupation
    285       2.6775      2.00000
    286       3.0462      2.00000
    287       5.5142      0.00000
    288       5.6685      0.00000
```

The valence top lies at (0, 0.5, 0) and the conduction bottom at (0, 0.5, 0), so the gap is 5.5057 − 3.0559 = 2.450 eV. Among these points the least direct gap is 2.450 eV, at (0, 0.5, 0). At the same settings the hybrid thus changes the gap by +0.895 eV. Those settings, with no rVV10, a lower cutoff and fewer points, take the gap from r²SCAN+rVV10's 1.564 to 1.554 eV, which no error bar here covers. Against the gap of the spectrum's own bands, HSE06's lies 2.4498 − 1.5643 = 0.8855 eV higher. Moving all their empty levels up by that puts their least direct gap at 1.564 + 0.886 = 2.45 eV.

For an error bar both were run again on a 1×1×1 mesh. First r²SCAN, then HSE06:

```
 k-point     2 :       0.0000    0.3333    0.0000
  band No.  band energies     occupation
    285       3.3037      2.00000
    286       3.5215      2.00000
    287       5.0773      0.00000
    288       5.2445      0.00000
```

```
 k-point     2 :       0.0000    0.3333    0.0000
  band No.  band energies     occupation
    285       2.6576      2.00000
    286       3.0314      2.00000
    287       5.5177      0.00000
    288       5.6675      0.00000
```

Here the gaps are 5.0773 − 3.5215 = 1.556 eV and 5.5177 − 3.0314 = 2.486 eV, so the hybrid's change is +0.930 eV. HSE06's gaps on the two meshes differ by |2.4498 − 2.4863| = 0.0365 eV.

Heavy atoms' orbitals make up part of the band edges, so r²SCAN was also run with spinors and spin–orbit coupling, self-consistently on a 2×2×2 mesh with the band edges' own points added. These are the edges without the coupling, and then with it, where each level holds one electron.

```
 k-point     3 :       0.0000    0.5000    0.0000
  band No.  band energies     occupation
    285       3.2945      2.00000
    286       3.5231      2.00000
    287       5.0759      0.00000
    288       5.2469      0.00000
```

```
 k-point     3 :       0.0000    0.5000    0.0000
  band No.  band energies     occupation
    569       3.3461      1.00000
    570       3.3461      1.00000
    571       3.6004      1.00000
    572       3.6004      1.00000
    573       5.0760      0.00000
    574       5.0760      0.00000
    575       5.2416      0.00000
    576       5.2416      0.00000
```

The gap goes from 5.0759 − 3.5231 = 1.553 eV to 5.0760 − 3.6004 = 1.476 eV, a change of -0.077 eV. Added to HSE06's gap, that gives 2.37 eV. The spectrum below leaves the coupling out.

#### Which transitions are allowed

A transition's oscillator strength along an axis is f = ΔE |r|² / (ħ²/2m), with r the dipole between its two states, read from VASP's file WAVEDER. It is added up over degenerate levels, for one spin. ħ²/2m is 3.810 eV Å². Here and below, physical constants are CODATA's. V1 is the highest filled band and C1 the lowest empty one. Here a transition counts as allowed if f reaches 0.05 along some axis, as forbidden if it stays under 0.001, and as weak in between. These are the lowest at the points of the further run, among those from at most the 11 highest filled bands to at most the 7 lowest empty ones, with r²SCAN+rVV10's own energies.

At (0, 0.333, 0):

| ΔE (eV) | From | To | r² along x, y, z (Å²) | f along x | f along y | f along z | Kind |
| --- | --- | --- | --- | --- | --- | --- | --- |
| 1.564 | V1 (Au d 34%, O p 25% and Ag d 24%) | C1 (V d 79% and O p 15%) | 0.0318, 0.0003, 0.0260 | 0.0131 | 0.0001 | 0.0107 | weak |
| 1.732 | V1 (Au d 34%, O p 25% and Ag d 24%) | C2 (V d 79% and O p 13%) | 0.0878, 0.0118, 0.0106 | 0.0399 | 0.0054 | 0.0048 | weak |
| 1.762 | V1 (Au d 34%, O p 25% and Ag d 24%) | C3 (V d 77% and O p 17%) | 0.0472, 0.0003, 0.0401 | 0.0219 | 0.0001 | 0.0186 | weak |
| 1.778 | V2 (Ag d 38%, O p 36% and Au d 14%) | C1 (V d 79% and O p 15%) | 0.0369, 0.0228, 0.0003 | 0.0172 | 0.0106 | 0.0001 | weak |
| 1.858 | V1 (Au d 34%, O p 25% and Ag d 24%) | C4 (V d 81% and O p 13%) | 0.0753, 0.0078, 0.0848 | 0.0367 | 0.0038 | 0.0413 | weak |
| 1.926 | V1 (Au d 34%, O p 25% and Ag d 24%) | C5 (V d 77% and O p 13%) | 0.0363, 0.0366, 0.0025 | 0.0184 | 0.0185 | 0.0013 | weak |
| 1.946 | V2 (Ag d 38%, O p 36% and Au d 14%) | C2 (V d 79% and O p 13%) | 0.0711, 0.0089, 0.0015 | 0.0363 | 0.0046 | 0.0008 | weak |
| 1.976 | V2 (Ag d 38%, O p 36% and Au d 14%) | C3 (V d 77% and O p 17%) | 0.0089, 0.0236, 0.0004 | 0.0046 | 0.0122 | 0.0002 | weak |
| 1.983 | V1 (Au d 34%, O p 25% and Ag d 24%) | C6 (V d 80% and O p 14%) | 0.0693, 0.0212, 0.0115 | 0.0360 | 0.0110 | 0.0060 | weak |
| 2.007 | V1 (Au d 34%, O p 25% and Ag d 24%) | C7 (V d 78% and O p 13%) | 0.0230, 0.0102, 0.0128 | 0.0121 | 0.0053 | 0.0067 | weak |
| 2.007 | V3 (O p 30%, Ag d 28% and Au d 25%) | C1 (V d 79% and O p 15%) | 0.0082, 0.0221, 0.0100 | 0.0043 | 0.0117 | 0.0052 | weak |
| 2.067 | V4 (Ag d 38%, O p 33% and Au d 17%) | C1 (V d 79% and O p 15%) | 0.0391, 0.0029, 0.0020 | 0.0212 | 0.0016 | 0.0011 | weak |

At Γ:

| ΔE (eV) | From | To | r² along x, y, z (Å²) | f along x | f along y | f along z | Kind |
| --- | --- | --- | --- | --- | --- | --- | --- |
| 1.601 | V1 (Au d 35%, O p 25% and Ag d 23%) | C1 (V d 79% and O p 15%) | 0.0735, 0.0001, 0.0479 | 0.0309 | 0.0001 | 0.0201 | weak |
| 1.777 | V2 (Ag d 37%, O p 35% and Au d 15%) | C1 (V d 79% and O p 15%) | 0.0033, 0.0257, 0.0017 | 0.0016 | 0.0120 | 0.0008 | weak |
| 1.779 | V1 (Au d 35%, O p 25% and Ag d 23%) | C2 (V d 78% and O p 14%) | 0.0777, 0.0102, 0.0036 | 0.0363 | 0.0048 | 0.0017 | weak |
| 1.852 | V1 (Au d 35%, O p 25% and Ag d 23%) | C3 (V d 78% and O p 14%) | 0.0403, 0.0022, 0.0083 | 0.0196 | 0.0011 | 0.0041 | weak |
| 1.912 | V1 (Au d 35%, O p 25% and Ag d 23%) | C4 (V d 78% and O p 16%) | 0.0614, 0.0051, 0.0014 | 0.0308 | 0.0026 | 0.0007 | weak |
| 1.932 | V1 (Au d 35%, O p 25% and Ag d 23%) | C5 (V d 77% and O p 16%) | 0.1345, 0.1173, 0.0019 | 0.0682 | 0.0595 | 0.0010 | allowed |
| 1.955 | V2 (Ag d 37%, O p 35% and Au d 15%) | C2 (V d 78% and O p 14%) | 0.1288, 0.0103, 0.0086 | 0.0661 | 0.0053 | 0.0044 | allowed |
| 1.990 | V1 (Au d 35%, O p 25% and Ag d 23%) | C6 (V d 79% and O p 15%) | 0.0001, 0.0451, 0.0247 | 0.0001 | 0.0236 | 0.0129 | weak |
| 2.028 | V2 (Ag d 37%, O p 35% and Au d 15%) | C3 (V d 78% and O p 14%) | 0.0046, 0.0025, 0.0292 | 0.0025 | 0.0013 | 0.0155 | weak |
| 2.048 | V1 (Au d 35%, O p 25% and Ag d 23%) | C7 (V d 78% and O p 13%) | 0.0081, 0.0215, 0.0389 | 0.0044 | 0.0116 | 0.0209 | weak |
| 2.051 | V3 (O p 30%, Au d 28% and Ag d 25%) | C1 (V d 79% and O p 15%) | 0.0261, 0.0000, 0.0127 | 0.0141 | 0.0000 | 0.0069 | weak |
| 2.088 | V2 (Ag d 37%, O p 35% and Au d 15%) | C4 (V d 78% and O p 16%) | 0.0019, 0.0000, 0.0287 | 0.0011 | 0.0000 | 0.0157 | weak |

The lowest transition, at (0, 0.333, 0), goes from Au d 34%, O p 25% and Ag d 24% to V d 79% and O p 15%. It is weak, with f = 0.013 along x. The lowest allowed one at the points listed lies 0.368 eV higher, at Γ.

#### The spectrum

These are rows of VASP's imaginary part, every 0.1 eV and then every 0.5, on the 3×3×2 mesh, from just under the gap, before any shift.

```
  frequency dependent IMAGINARY DIELECTRIC FUNCTION (independent particle, no local field effects) density-density
     E(ev)      X         Y         Z
    1.300000    0.000041    0.000000    0.000032
    1.400000    0.004338    0.000040    0.003485
    1.500000    0.082095    0.001319    0.064924
    1.600000    0.324583    0.014394    0.221305
    1.700000    0.559526    0.104060    0.238758
    1.800000    1.017212    0.381798    0.409011
    1.900000    1.464553    0.674288    0.572240
    2.000000    1.886008    0.962437    0.846206
    2.100000    1.985970    1.261982    1.152882
    2.200000    1.855696    1.879647    1.491124
    2.300000    2.007760    2.929927    1.812908
    2.400000    2.672950    4.599617    2.214371
    2.500000    3.363163    6.098408    2.820878
    2.600000    3.836816    5.218550    3.198056
    2.700000    4.212329    4.294914    3.591843
    2.800000    4.684685    4.437898    4.164605
    2.900000    4.980448    4.725558    4.536146
    3.000000    5.164747    5.638774    5.073282
    3.100000    5.524782    6.516535    5.387284
    3.200000    5.436328    6.806358    5.446771
    3.300000    5.279259    7.530716    5.633040
    3.400000    5.176127    8.059352    5.865633
    3.500000    5.531110    7.922418    5.940744
    3.600000    5.595632    7.263228    6.042027
    3.700000    5.214154    6.528431    6.321843
    3.800000    4.886906    6.143971    6.396441
    3.900000    4.721804    6.137754    6.737786
    4.000000    4.560792    6.260058    7.260309
    4.100000    4.699382    6.056985    7.229720
    4.200000    4.936790    5.717181    7.680936
    4.300000    5.064366    5.729845    7.753080
    4.400000    5.103803    5.604684    6.144664
    4.500000    5.257365    5.450187    5.093265
    4.600000    5.426381    5.366801    4.687999
    4.700000    5.697087    5.254995    4.331894
    4.800000    5.978441    5.200555    4.030157
    4.900000    6.145854    5.170252    3.928437
    5.000000    6.290281    5.156905    3.992731
    5.100000    6.173567    5.306521    4.109246
    5.200000    6.334790    5.322748    4.159865
    5.300000    6.490313    5.272149    4.081255
    5.400000    6.324752    5.286246    4.020445
    5.500000    6.260045    5.290670    4.126658
    5.600000    6.019425    5.491085    4.238074
    5.700000    5.803670    5.774004    4.445904
    5.800000    5.857633    6.006068    4.676272
    5.900000    6.114964    6.149542    4.737373
    6.000000    6.079130    6.115398    4.766120
    6.100000    5.742909    6.054167    5.070986
    6.200000    5.601737    5.903816    5.261648
    6.300000    5.626202    5.842185    5.377626
    6.400000    5.648257    5.658942    5.575097
    6.500000    5.520770    5.599511    5.920591
    6.600000    5.540399    5.739166    5.905522
    6.700000    5.675657    6.014502    5.717318
    6.800000    5.809096    6.224806    5.567979
    6.900000    6.010178    6.121975    5.493406
    7.000000    6.193475    5.983875    5.335391
    7.100000    6.111584    5.702108    5.011041
    7.200000    6.177582    5.522622    4.673387
    7.300000    6.114728    5.240247    4.415360
    7.400000    5.588993    4.788905    4.168220
    7.500000    5.201868    4.478299    4.048634
    7.600000    5.107182    4.418363    3.891906
    7.700000    4.819595    4.497680    3.812754
    7.800000    4.498002    4.428836    3.733868
    7.900000    4.389563    4.244547    3.528681
    8.000000    4.278174    4.147550    3.326560
    8.100000    4.129965    3.966081    3.304250
    8.200000    4.052449    3.959114    3.548635
    8.300000    3.845398    3.875799    3.743230
    8.400000    3.651249    3.572536    3.663425
    8.500000    3.485999    3.408109    3.461495
    8.600000    3.318014    3.240455    3.144758
    8.700000    3.175943    3.087977    2.854681
    8.800000    3.069848    2.991449    2.675110
    8.900000    2.939571    2.903779    2.598475
    9.000000    2.994932    2.751029    2.523390
    9.100000    2.978663    2.603008    2.352537
    9.200000    2.826596    2.514530    2.223293
    9.300000    2.726084    2.353244    2.085477
    9.400000    2.575399    2.234426    1.897880
    9.500000    2.363359    2.215182    1.798789
    9.600000    2.285303    2.243473    1.755623
    9.700000    2.243069    2.173315    1.782474
    9.800000    2.060104    2.044396    1.816723
    9.900000    1.911448    1.942569    1.791888
   10.000000    1.904221    1.821242    1.719776
   10.100000    1.896584    1.754086    1.662790
   10.200000    1.841536    1.672096    1.584063
   10.300000    1.727637    1.586496    1.476884
   10.400000    1.638528    1.553761    1.377192
   10.500000    1.617339    1.509656    1.399478
   10.600000    1.591735    1.469323    1.410848
   10.700000    1.485142    1.396330    1.472437
   10.800000    1.469760    1.330844    1.482211
   10.900000    1.435557    1.311198    1.466057
   11.000000    1.396509    1.302071    1.419044
   11.100000    1.374984    1.300369    1.392528
   11.200000    1.327955    1.325722    1.382519
   11.300000    1.306852    1.276361    1.329517
   11.400000    1.286397    1.206966    1.247625
   11.500000    1.255571    1.200283    1.168853
   12.000000    1.277899    1.139741    1.278248
   12.500000    1.090088    1.160039    1.204877
   13.000000    1.045386    1.109587    1.258420
   13.500000    1.052455    1.197382    1.173944
   14.000000    1.095347    1.164976    1.161175
   14.500000    1.117249    1.208045    1.118388
   15.000000    1.071165    1.147414    1.049700
   15.500000    1.115816    1.116274    1.028767
   16.000000    1.119283    1.105613    1.125425
   16.500000    1.081135    1.035285    1.068949
   17.000000    1.154692    1.002303    1.107314
   17.500000    1.136092    1.031849    1.147805
   18.000000    1.100113    1.056916    1.129344
   18.500000    1.161364    1.098040    1.141672
   19.000000    1.067671    1.098603    1.171476
   19.500000    1.111961    1.187345    1.174257
   20.000000    1.160398    1.257013    1.254492
   20.500000    1.293499    1.426486    1.654430
   21.000000    1.450032    1.517245    1.814741
   21.500000    1.419955    1.451973    1.504086
   22.000000    1.335676    1.424140    1.212567
   22.500000    1.162559    1.412320    1.321759
   23.000000    1.194062    1.328609    1.351771
```

Every transition under 30 eV was moved up by the 0.886 eV that brings the gap to HSE06's, with its dipole kept, and ε₁ was found again. That takes the mean static permittivity from 6.56 to 5.70, with principal values from 5.28 to 6.07.

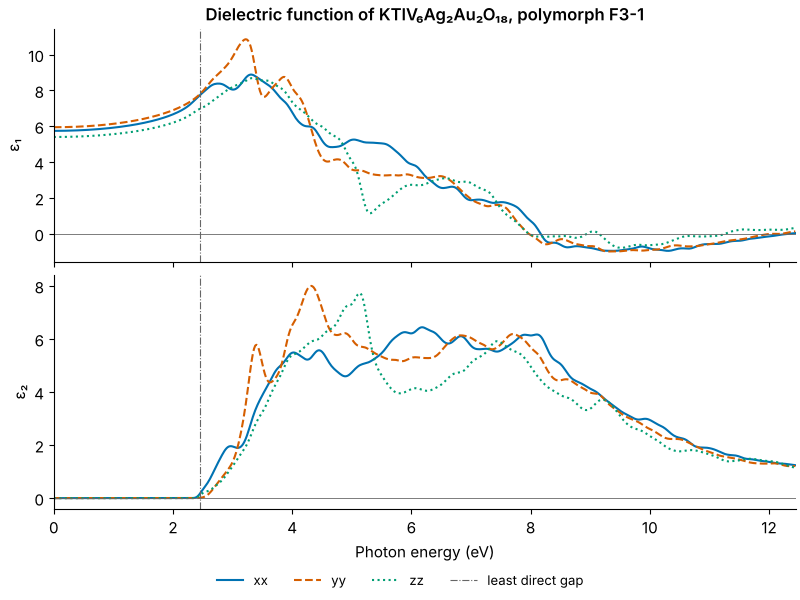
The real (top) and imaginary (bottom) diagonal parts of the dielectric tensor from independent transitions in r²SCAN+rVV10, moved up by 0.89 eV to HSE06's gap, smoothed by 0.05 eV.

The table gives the tensor that results, in the axes above, each value as a mean over 0.02 eV. The complex index is n + ik = √ε, the absorption coefficient is α = 4πk/λ, and the reflectance face on is |(√ε − 1)/(√ε + 1)|². In the table n, k and α are those of the mean of the tensor's diagonal, and R is the mean over its three principal polarisations.

| Energy (eV) | ε₁ xx | ε₁ yy | ε₁ zz | ε₁ xy | ε₁ xz | ε₁ yz | ε₂ xx | ε₂ yy | ε₂ zz | ε₂ xy | ε₂ xz | ε₂ yz | n | k | α (1/µm) | R (%) |
| --- | --- | --- | --- | --- | --- | --- | --- | --- | --- | --- | --- | --- | --- | --- | --- | --- |
| 0.0 | 5.74 | 5.95 | 5.40 | 0.02 | -0.03 | 0.28 | 0.00 | 0.00 | 0.00 | 0.00 | 0.00 | 0.00 | 2.387 | 0.000 | 0.00 | 16.7 |
| 0.5 | 5.78 | 5.99 | 5.44 | 0.02 | -0.03 | 0.28 | 0.00 | 0.00 | 0.00 | 0.00 | 0.00 | 0.00 | 2.395 | 0.000 | 0.00 | 16.9 |
| 1.0 | 5.92 | 6.13 | 5.56 | 0.02 | -0.04 | 0.29 | 0.00 | 0.00 | 0.00 | 0.00 | 0.00 | 0.00 | 2.423 | 0.000 | 0.00 | 17.3 |
| 1.5 | 6.18 | 6.41 | 5.79 | 0.01 | -0.05 | 0.31 | 0.00 | 0.00 | 0.00 | 0.00 | 0.00 | 0.00 | 2.475 | 0.000 | 0.00 | 18.0 |
| 1.6 | 6.25 | 6.48 | 5.85 | 0.01 | -0.06 | 0.32 | 0.00 | 0.00 | 0.00 | 0.00 | 0.00 | 0.00 | 2.489 | 0.000 | 0.00 | 18.2 |
| 1.7 | 6.34 | 6.57 | 5.92 | 0.01 | -0.06 | 0.32 | 0.00 | 0.00 | 0.00 | 0.00 | 0.00 | 0.00 | 2.505 | 0.000 | 0.00 | 18.4 |
| 1.8 | 6.43 | 6.66 | 6.00 | 0.02 | -0.07 | 0.33 | 0.00 | 0.00 | 0.00 | 0.00 | 0.00 | 0.00 | 2.523 | 0.000 | 0.00 | 18.7 |
| 1.9 | 6.54 | 6.77 | 6.09 | 0.02 | -0.07 | 0.33 | 0.00 | 0.00 | 0.00 | 0.00 | 0.00 | 0.00 | 2.543 | 0.000 | 0.00 | 18.9 |
| 2.0 | 6.66 | 6.89 | 6.20 | 0.02 | -0.08 | 0.34 | 0.00 | 0.00 | 0.00 | 0.00 | 0.00 | 0.00 | 2.566 | 0.000 | 0.00 | 19.3 |
| 2.1 | 6.81 | 7.03 | 6.32 | 0.02 | -0.10 | 0.34 | 0.00 | 0.00 | 0.00 | 0.00 | 0.00 | 0.00 | 2.592 | 0.000 | 0.00 | 19.6 |
| 2.2 | 6.99 | 7.20 | 6.46 | 0.02 | -0.12 | 0.35 | 0.00 | 0.00 | 0.00 | 0.00 | 0.00 | 0.00 | 2.624 | 0.000 | 0.00 | 20.0 |
| 2.3 | 7.24 | 7.39 | 6.65 | 0.03 | -0.17 | 0.36 | 0.00 | 0.00 | 0.00 | 0.00 | 0.00 | 0.00 | 2.663 | 0.000 | 0.00 | 20.6 |
| 2.4 | 7.59 | 7.63 | 6.89 | 0.04 | -0.25 | 0.36 | 0.00 | 0.00 | 0.00 | 0.00 | 0.00 | 0.00 | 2.715 | 0.000 | 0.00 | 21.3 |
| 2.5 | 7.87 | 7.95 | 7.04 | 0.07 | -0.18 | 0.37 | 0.35 | 0.02 | 0.23 | 0.03 | -0.24 | -0.02 | 2.761 | 0.036 | 0.92 | 21.9 |
| 2.6 | 8.18 | 8.37 | 7.24 | 0.10 | -0.08 | 0.36 | 0.61 | 0.13 | 0.25 | 0.11 | -0.22 | -0.04 | 2.817 | 0.059 | 1.56 | 22.7 |
| 2.7 | 8.38 | 8.74 | 7.52 | 0.01 | -0.05 | 0.40 | 1.10 | 0.43 | 0.44 | 0.23 | -0.27 | -0.10 | 2.868 | 0.115 | 3.13 | 23.4 |
| 2.8 | 8.39 | 9.04 | 7.74 | -0.18 | 0.10 | 0.46 | 1.53 | 0.71 | 0.60 | 0.21 | -0.30 | -0.12 | 2.901 | 0.163 | 4.64 | 23.9 |
| 2.9 | 8.22 | 9.37 | 8.01 | -0.22 | 0.29 | 0.54 | 1.93 | 1.01 | 0.89 | 0.10 | -0.11 | -0.19 | 2.930 | 0.218 | 6.42 | 24.3 |
| 3.0 | 7.99 | 9.84 | 8.18 | -0.31 | 0.11 | 0.75 | 1.96 | 1.31 | 1.19 | 0.13 | 0.20 | -0.20 | 2.956 | 0.252 | 7.65 | 24.7 |
| 3.1 | 8.17 | 10.48 | 8.35 | -0.51 | -0.21 | 0.98 | 1.85 | 2.02 | 1.55 | -0.12 | 0.14 | -0.09 | 3.015 | 0.300 | 9.41 | 25.4 |
| 3.2 | 8.64 | 10.90 | 8.47 | -0.35 | -0.34 | 1.23 | 2.07 | 3.15 | 1.85 | -0.38 | -0.14 | 0.18 | 3.079 | 0.383 | 12.41 | 26.4 |
| 3.3 | 8.96 | 10.73 | 8.72 | -0.25 | -0.17 | 1.25 | 2.78 | 4.94 | 2.31 | -0.51 | -0.44 | 0.84 | 3.123 | 0.535 | 17.91 | 27.5 |
| 3.4 | 8.75 | 8.75 | 8.64 | 0.04 | 0.24 | 0.49 | 3.45 | 6.08 | 2.90 | -0.70 | -0.45 | 1.19 | 3.030 | 0.684 | 23.57 | 27.6 |
| 3.5 | 8.53 | 7.47 | 8.53 | 0.39 | 0.43 | 0.05 | 3.89 | 4.99 | 3.22 | -0.54 | -0.10 | 0.69 | 2.940 | 0.686 | 24.33 | 26.7 |
| 3.6 | 8.30 | 7.85 | 8.58 | 0.51 | 0.28 | 0.20 | 4.27 | 4.27 | 3.69 | -0.35 | 0.22 | 0.38 | 2.953 | 0.691 | 25.21 | 26.7 |
| 3.7 | 8.02 | 8.27 | 8.34 | 0.70 | 0.02 | 0.33 | 4.75 | 4.47 | 4.22 | -0.07 | 0.31 | 0.31 | 2.963 | 0.755 | 28.33 | 27.2 |
| 3.8 | 7.56 | 8.64 | 8.16 | 0.53 | -0.20 | 0.57 | 4.98 | 4.78 | 4.58 | 0.40 | 0.21 | 0.32 | 2.962 | 0.807 | 31.09 | 27.5 |
| 3.9 | 7.32 | 8.83 | 7.88 | 0.05 | -0.28 | 0.69 | 5.23 | 5.83 | 5.14 | 0.50 | 0.10 | 0.64 | 2.972 | 0.908 | 35.91 | 28.3 |
| 4.0 | 6.76 | 8.09 | 7.31 | -0.27 | -0.36 | 0.51 | 5.54 | 6.58 | 5.41 | 0.29 | 0.00 | 0.89 | 2.899 | 1.008 | 40.86 | 28.4 |
| 4.1 | 6.26 | 7.74 | 7.01 | -0.40 | -0.41 | 0.35 | 5.42 | 6.87 | 5.47 | -0.11 | -0.16 | 0.98 | 2.844 | 1.041 | 43.25 | 28.1 |
| 4.2 | 5.99 | 7.19 | 6.78 | -0.12 | -0.35 | 0.18 | 5.25 | 7.64 | 5.67 | -0.47 | -0.36 | 1.20 | 2.805 | 1.103 | 46.95 | 28.3 |
| 4.3 | 6.02 | 6.08 | 6.46 | 0.31 | -0.15 | -0.35 | 5.20 | 8.07 | 5.90 | -0.41 | -0.42 | 1.38 | 2.746 | 1.163 | 50.70 | 28.6 |
| 4.4 | 5.79 | 4.89 | 6.12 | 0.42 | -0.12 | -0.97 | 5.57 | 7.85 | 5.94 | -0.09 | -0.29 | 0.98 | 2.659 | 1.213 | 54.11 | 28.8 |
| 4.5 | 5.18 | 4.16 | 6.02 | 0.30 | -0.22 | -1.05 | 5.57 | 7.15 | 6.09 | 0.09 | -0.36 | 0.32 | 2.570 | 1.220 | 55.63 | 28.1 |
| 4.6 | 4.82 | 3.98 | 5.67 | 0.13 | -0.19 | -0.84 | 5.16 | 6.44 | 6.34 | 0.08 | -0.48 | -0.07 | 2.501 | 1.196 | 55.75 | 27.0 |
| 4.7 | 4.84 | 4.14 | 5.47 | 0.14 | -0.13 | -0.64 | 4.87 | 6.14 | 6.42 | -0.11 | -0.62 | -0.20 | 2.486 | 1.168 | 55.66 | 26.5 |
| 4.8 | 4.86 | 4.17 | 5.30 | 0.40 | 0.03 | -0.63 | 4.68 | 6.15 | 6.81 | -0.08 | -0.71 | -0.38 | 2.485 | 1.183 | 57.53 | 26.6 |
| 4.9 | 5.07 | 3.90 | 4.64 | 0.45 | 0.22 | -0.40 | 4.55 | 6.26 | 7.30 | 0.17 | -0.76 | -0.74 | 2.459 | 1.228 | 60.98 | 27.0 |
| 5.0 | 5.28 | 3.53 | 4.05 | 0.41 | 0.39 | -0.08 | 4.73 | 5.99 | 7.22 | 0.34 | -0.65 | -0.84 | 2.413 | 1.239 | 62.80 | 27.0 |
| 5.1 | 5.23 | 3.55 | 3.48 | 0.24 | 0.42 | 0.31 | 4.98 | 5.71 | 7.77 | 0.57 | -0.64 | -1.03 | 2.395 | 1.285 | 66.40 | 27.4 |
| 5.2 | 5.09 | 3.51 | 1.71 | -0.05 | 0.73 | 0.95 | 5.07 | 5.71 | 7.58 | 0.64 | -0.71 | -0.83 | 2.286 | 1.338 | 70.52 | 28.3 |
| 5.3 | 5.09 | 3.34 | 1.01 | -0.35 | 1.03 | 1.17 | 5.13 | 5.59 | 5.95 | 0.56 | -0.29 | -0.26 | 2.183 | 1.273 | 68.37 | 27.7 |
| 5.4 | 5.07 | 3.29 | 1.39 | -0.59 | 0.82 | 1.09 | 5.28 | 5.44 | 5.01 | 0.32 | 0.12 | 0.14 | 2.170 | 1.208 | 66.13 | 26.2 |
| 5.5 | 5.05 | 3.25 | 1.67 | -0.64 | 0.55 | 0.89 | 5.44 | 5.33 | 4.62 | -0.03 | 0.16 | 0.38 | 2.173 | 1.181 | 65.84 | 25.2 |
| 5.6 | 4.99 | 3.25 | 1.87 | -0.45 | 0.46 | 0.67 | 5.74 | 5.23 | 4.29 | -0.29 | 0.10 | 0.45 | 2.176 | 1.169 | 66.35 | 24.5 |
| 5.7 | 4.72 | 3.29 | 2.14 | -0.27 | 0.45 | 0.57 | 6.02 | 5.22 | 4.02 | -0.29 | 0.09 | 0.39 | 2.179 | 1.167 | 67.41 | 24.1 |
| 5.8 | 4.45 | 3.22 | 2.45 | -0.31 | 0.45 | 0.63 | 6.18 | 5.17 | 3.93 | -0.32 | 0.14 | 0.40 | 2.178 | 1.170 | 68.76 | 23.9 |
| 5.9 | 4.07 | 3.34 | 2.68 | -0.19 | 0.34 | 0.59 | 6.29 | 5.17 | 3.99 | -0.57 | 0.18 | 0.53 | 2.181 | 1.181 | 70.62 | 24.0 |
| 6.0 | 3.86 | 3.27 | 2.75 | 0.13 | 0.28 | 0.49 | 6.16 | 5.31 | 4.13 | -0.53 | 0.10 | 0.56 | 2.173 | 1.196 | 72.74 | 24.2 |
| 6.1 | 3.77 | 3.15 | 2.69 | 0.20 | 0.35 | 0.48 | 6.36 | 5.31 | 4.15 | -0.35 | 0.01 | 0.54 | 2.165 | 1.218 | 75.28 | 24.5 |
| 6.2 | 3.30 | 3.11 | 2.72 | 0.15 | 0.46 | 0.48 | 6.47 | 5.28 | 4.07 | -0.31 | 0.11 | 0.60 | 2.137 | 1.234 | 77.53 | 24.5 |
| 6.3 | 3.02 | 3.11 | 2.87 | 0.19 | 0.42 | 0.45 | 6.31 | 5.27 | 4.03 | -0.40 | 0.21 | 0.69 | 2.122 | 1.226 | 78.29 | 24.3 |
| 6.4 | 2.74 | 3.18 | 2.99 | 0.37 | 0.37 | 0.36 | 6.25 | 5.32 | 4.15 | -0.39 | 0.26 | 0.77 | 2.121 | 1.235 | 80.12 | 24.5 |
| 6.5 | 2.53 | 3.24 | 3.07 | 0.47 | 0.33 | 0.26 | 5.98 | 5.54 | 4.26 | -0.24 | 0.31 | 0.84 | 2.118 | 1.241 | 81.78 | 24.7 |
| 6.6 | 2.58 | 3.10 | 3.12 | 0.45 | 0.24 | 0.10 | 5.80 | 5.82 | 4.49 | -0.13 | 0.35 | 0.81 | 2.127 | 1.262 | 84.42 | 25.1 |
| 6.7 | 2.66 | 2.86 | 2.99 | 0.43 | 0.17 | 0.07 | 5.89 | 6.03 | 4.70 | -0.04 | 0.35 | 0.80 | 2.128 | 1.301 | 88.34 | 25.7 |
| 6.8 | 2.43 | 2.52 | 2.86 | 0.36 | 0.05 | -0.09 | 6.13 | 6.15 | 4.73 | -0.02 | 0.37 | 0.81 | 2.103 | 1.349 | 92.95 | 26.4 |
| 6.9 | 1.99 | 2.20 | 2.93 | 0.36 | -0.11 | -0.20 | 6.05 | 6.11 | 4.81 | -0.04 | 0.25 | 0.68 | 2.062 | 1.371 | 95.91 | 26.8 |
| 7.0 | 1.84 | 1.93 | 2.85 | 0.38 | -0.15 | -0.23 | 5.71 | 6.06 | 5.13 | -0.05 | 0.05 | 0.59 | 2.031 | 1.386 | 98.33 | 27.0 |
| 7.1 | 1.91 | 1.73 | 2.62 | 0.43 | -0.04 | -0.31 | 5.60 | 5.88 | 5.27 | -0.02 | -0.19 | 0.50 | 2.006 | 1.392 | 100.17 | 27.0 |
| 7.2 | 1.89 | 1.61 | 2.47 | 0.45 | 0.25 | -0.32 | 5.62 | 5.82 | 5.37 | 0.00 | -0.23 | 0.28 | 1.993 | 1.406 | 102.59 | 27.3 |
| 7.3 | 1.77 | 1.50 | 2.36 | 0.53 | 0.41 | -0.16 | 5.64 | 5.62 | 5.62 | 0.03 | -0.09 | 0.14 | 1.976 | 1.424 | 105.34 | 27.6 |
| 7.4 | 1.70 | 1.62 | 1.92 | 0.60 | 0.49 | 0.02 | 5.51 | 5.62 | 5.94 | 0.14 | 0.08 | 0.10 | 1.962 | 1.450 | 108.72 | 28.1 |
| 7.5 | 1.78 | 1.60 | 1.38 | 0.58 | 0.38 | 0.20 | 5.55 | 5.77 | 5.88 | 0.30 | 0.24 | 0.19 | 1.941 | 1.477 | 112.28 | 28.5 |
| 7.6 | 1.73 | 1.44 | 1.04 | 0.50 | 0.28 | 0.25 | 5.70 | 6.06 | 5.69 | 0.39 | 0.17 | 0.34 | 1.921 | 1.513 | 116.57 | 29.2 |
| 7.7 | 1.61 | 0.98 | 0.82 | 0.45 | 0.39 | 0.26 | 5.84 | 6.22 | 5.56 | 0.43 | 0.11 | 0.44 | 1.887 | 1.557 | 121.51 | 30.0 |
| 7.8 | 1.44 | 0.56 | 0.53 | 0.41 | 0.54 | 0.27 | 6.05 | 6.10 | 5.49 | 0.50 | 0.29 | 0.58 | 1.842 | 1.596 | 126.21 | 30.9 |
| 7.9 | 1.02 | 0.19 | 0.18 | 0.36 | 0.39 | 0.15 | 6.19 | 5.97 | 5.30 | 0.55 | 0.48 | 0.72 | 1.775 | 1.639 | 131.21 | 31.8 |
| 8.0 | 0.72 | -0.09 | -0.07 | 0.30 | 0.30 | 0.00 | 6.10 | 5.66 | 4.96 | 0.62 | 0.44 | 0.74 | 1.698 | 1.642 | 133.15 | 32.1 |
| 8.1 | 0.40 | -0.26 | -0.16 | 0.20 | 0.30 | -0.12 | 6.20 | 5.50 | 4.63 | 0.72 | 0.50 | 0.70 | 1.648 | 1.650 | 135.49 | 32.3 |
| 8.2 | -0.22 | -0.58 | -0.19 | 0.01 | 0.22 | -0.16 | 6.05 | 5.17 | 4.37 | 0.76 | 0.58 | 0.65 | 1.562 | 1.664 | 138.33 | 32.9 |
| 8.3 | -0.54 | -0.60 | -0.15 | -0.18 | 0.14 | -0.23 | 5.49 | 4.73 | 4.14 | 0.68 | 0.63 | 0.63 | 1.480 | 1.618 | 136.12 | 32.2 |
| 8.4 | -0.47 | -0.44 | -0.15 | -0.26 | -0.02 | -0.27 | 5.18 | 4.46 | 4.03 | 0.51 | 0.68 | 0.58 | 1.452 | 1.570 | 133.63 | 31.1 |
| 8.5 | -0.61 | -0.28 | -0.15 | -0.23 | -0.16 | -0.29 | 5.09 | 4.42 | 3.87 | 0.38 | 0.59 | 0.51 | 1.437 | 1.552 | 133.69 | 30.7 |
| 8.6 | -0.79 | -0.35 | -0.12 | -0.18 | -0.20 | -0.27 | 4.76 | 4.50 | 3.80 | 0.36 | 0.50 | 0.50 | 1.406 | 1.549 | 135.00 | 30.9 |
| 8.7 | -0.72 | -0.54 | -0.21 | -0.15 | -0.23 | -0.26 | 4.47 | 4.40 | 3.71 | 0.36 | 0.45 | 0.50 | 1.367 | 1.535 | 135.35 | 30.9 |
| 8.8 | -0.69 | -0.59 | -0.25 | -0.16 | -0.26 | -0.30 | 4.38 | 4.22 | 3.49 | 0.42 | 0.42 | 0.59 | 1.333 | 1.512 | 134.86 | 30.5 |
| 8.9 | -0.75 | -0.67 | -0.10 | -0.28 | -0.33 | -0.51 | 4.27 | 4.13 | 3.31 | 0.43 | 0.38 | 0.59 | 1.309 | 1.490 | 134.41 | 30.0 |
| 9.0 | -0.78 | -0.69 | 0.12 | -0.35 | -0.39 | -0.61 | 4.11 | 3.95 | 3.34 | 0.33 | 0.26 | 0.37 | 1.299 | 1.463 | 133.45 | 29.7 |
| 9.1 | -0.87 | -0.72 | 0.14 | -0.36 | -0.35 | -0.55 | 4.02 | 3.96 | 3.60 | 0.25 | 0.15 | 0.24 | 1.306 | 1.478 | 136.31 | 30.3 |
| 9.2 | -0.95 | -0.95 | -0.16 | -0.33 | -0.31 | -0.54 | 3.81 | 3.83 | 3.74 | 0.18 | 0.10 | 0.15 | 1.260 | 1.507 | 140.51 | 31.8 |
| 9.3 | -0.95 | -1.00 | -0.46 | -0.33 | -0.27 | -0.46 | 3.63 | 3.55 | 3.65 | 0.18 | 0.05 | 0.00 | 1.203 | 1.500 | 141.43 | 32.4 |
| 9.4 | -0.96 | -0.98 | -0.71 | -0.35 | -0.22 | -0.29 | 3.47 | 3.39 | 3.41 | 0.11 | 0.02 | -0.04 | 1.151 | 1.487 | 141.64 | 32.7 |
| 9.5 | -0.94 | -0.99 | -0.80 | -0.30 | -0.15 | -0.15 | 3.29 | 3.21 | 3.09 | 0.05 | -0.01 | 0.02 | 1.099 | 1.455 | 140.09 | 32.6 |
| 9.6 | -0.88 | -0.95 | -0.76 | -0.28 | -0.10 | -0.12 | 3.16 | 3.07 | 2.82 | 0.03 | 0.02 | 0.16 | 1.067 | 1.414 | 137.61 | 31.9 |
| 9.7 | -0.85 | -0.91 | -0.66 | -0.25 | -0.09 | -0.19 | 3.05 | 2.97 | 2.65 | -0.01 | 0.05 | 0.20 | 1.047 | 1.380 | 135.63 | 31.2 |
| 9.8 | -0.74 | -0.93 | -0.60 | -0.20 | -0.08 | -0.22 | 2.94 | 2.89 | 2.59 | -0.03 | 0.07 | 0.16 | 1.036 | 1.353 | 134.41 | 30.6 |
| 9.9 | -0.70 | -0.95 | -0.65 | -0.12 | -0.08 | -0.18 | 3.00 | 2.73 | 2.50 | -0.01 | 0.09 | 0.11 | 1.020 | 1.345 | 134.95 | 30.7 |
| 10.0 | -0.83 | -0.90 | -0.64 | -0.14 | -0.08 | -0.10 | 2.96 | 2.60 | 2.33 | 0.07 | 0.07 | 0.17 | 0.989 | 1.330 | 134.83 | 30.8 |
| 10.1 | -0.89 | -0.90 | -0.61 | -0.20 | -0.04 | -0.14 | 2.81 | 2.49 | 2.21 | 0.04 | 0.10 | 0.23 | 0.956 | 1.309 | 133.98 | 30.8 |
| 10.2 | -0.90 | -0.85 | -0.60 | -0.17 | -0.06 | -0.14 | 2.71 | 2.32 | 2.05 | -0.02 | 0.16 | 0.23 | 0.924 | 1.279 | 132.26 | 30.6 |
| 10.3 | -0.98 | -0.73 | -0.49 | -0.11 | -0.12 | -0.15 | 2.55 | 2.23 | 1.88 | 0.01 | 0.18 | 0.30 | 0.896 | 1.239 | 129.31 | 29.8 |
| 10.4 | -0.91 | -0.64 | -0.36 | -0.13 | -0.17 | -0.22 | 2.35 | 2.23 | 1.79 | 0.07 | 0.15 | 0.33 | 0.888 | 1.194 | 125.86 | 28.4 |
| 10.5 | -0.81 | -0.66 | -0.22 | -0.21 | -0.19 | -0.29 | 2.27 | 2.23 | 1.75 | 0.05 | 0.12 | 0.31 | 0.893 | 1.166 | 124.14 | 27.2 |
| 10.6 | -0.83 | -0.71 | -0.13 | -0.21 | -0.23 | -0.35 | 2.23 | 2.15 | 1.79 | -0.03 | 0.06 | 0.28 | 0.887 | 1.159 | 124.53 | 27.3 |
| 10.7 | -0.84 | -0.71 | -0.13 | -0.16 | -0.17 | -0.37 | 2.03 | 2.03 | 1.82 | -0.07 | -0.02 | 0.20 | 0.861 | 1.139 | 123.49 | 27.6 |
| 10.8 | -0.68 | -0.69 | -0.16 | -0.12 | -0.12 | -0.36 | 1.91 | 1.93 | 1.78 | -0.05 | 0.00 | 0.17 | 0.846 | 1.106 | 121.08 | 26.9 |
| 10.9 | -0.59 | -0.64 | -0.16 | -0.12 | -0.11 | -0.36 | 1.91 | 1.81 | 1.72 | -0.06 | 0.01 | 0.13 | 0.840 | 1.079 | 119.23 | 26.2 |
| 11.0 | -0.58 | -0.58 | -0.14 | -0.09 | -0.10 | -0.34 | 1.89 | 1.74 | 1.65 | -0.07 | 0.02 | 0.10 | 0.830 | 1.060 | 118.13 | 25.8 |
| 11.1 | -0.58 | -0.54 | -0.12 | -0.05 | -0.13 | -0.31 | 1.83 | 1.66 | 1.57 | -0.06 | 0.01 | 0.07 | 0.812 | 1.037 | 116.63 | 25.5 |
| 11.2 | -0.56 | -0.46 | -0.09 | -0.03 | -0.09 | -0.28 | 1.71 | 1.58 | 1.46 | -0.02 | -0.02 | 0.10 | 0.793 | 0.998 | 113.30 | 24.6 |
| 11.3 | -0.47 | -0.40 | 0.05 | -0.07 | -0.07 | -0.32 | 1.63 | 1.55 | 1.37 | 0.01 | 0.01 | 0.11 | 0.797 | 0.952 | 109.03 | 22.9 |
| 11.4 | -0.40 | -0.35 | 0.15 | -0.07 | -0.07 | -0.34 | 1.62 | 1.51 | 1.40 | -0.03 | 0.01 | 0.07 | 0.814 | 0.927 | 107.16 | 21.9 |
| 11.5 | -0.41 | -0.33 | 0.22 | -0.04 | -0.07 | -0.34 | 1.58 | 1.46 | 1.41 | -0.03 | 0.02 | 0.03 | 0.813 | 0.912 | 106.35 | 21.7 |
| 11.6 | -0.34 | -0.28 | 0.24 | -0.02 | -0.08 | -0.32 | 1.47 | 1.39 | 1.48 | -0.03 | 0.01 | -0.01 | 0.815 | 0.888 | 104.39 | 21.1 |
| 11.7 | -0.27 | -0.20 | 0.22 | 0.00 | -0.07 | -0.28 | 1.47 | 1.33 | 1.48 | -0.01 | -0.01 | -0.03 | 0.821 | 0.870 | 103.21 | 20.2 |
| 11.8 | -0.24 | -0.12 | 0.20 | 0.01 | -0.03 | -0.26 | 1.43 | 1.31 | 1.46 | 0.02 | -0.02 | -0.04 | 0.819 | 0.853 | 102.07 | 19.5 |
| 11.9 | -0.19 | -0.07 | 0.21 | 0.00 | 0.00 | -0.21 | 1.39 | 1.30 | 1.41 | 0.07 | 0.03 | -0.04 | 0.823 | 0.831 | 100.18 | 18.5 |
| 12.0 | -0.16 | -0.01 | 0.23 | -0.03 | -0.03 | -0.19 | 1.37 | 1.30 | 1.40 | 0.08 | 0.07 | 0.00 | 0.830 | 0.817 | 99.36 | 17.7 |
| 12.1 | -0.11 | -0.01 | 0.22 | -0.06 | -0.07 | -0.22 | 1.32 | 1.32 | 1.38 | 0.09 | 0.05 | 0.01 | 0.829 | 0.807 | 99.02 | 17.4 |
| 12.2 | -0.05 | -0.01 | 0.21 | -0.07 | -0.04 | -0.22 | 1.30 | 1.26 | 1.32 | 0.07 | 0.02 | -0.02 | 0.820 | 0.790 | 97.64 | 17.1 |
| 12.3 | -0.02 | 0.05 | 0.24 | -0.08 | -0.03 | -0.19 | 1.29 | 1.20 | 1.24 | 0.09 | 0.08 | -0.03 | 0.817 | 0.760 | 94.80 | 16.1 |
| 12.4 | 0.02 | 0.12 | 0.30 | -0.12 | -0.08 | -0.18 | 1.25 | 1.20 | 1.16 | 0.08 | 0.08 | 0.00 | 0.825 | 0.730 | 91.74 | 14.8 |
| 12.5 | 0.11 | 0.14 | 0.42 | -0.12 | -0.10 | -0.20 | 1.23 | 1.22 | 1.13 | 0.05 | 0.06 | 0.00 | 0.847 | 0.705 | 89.38 | 13.7 |
| 13.0 | 0.16 | 0.31 | 0.51 | -0.13 | -0.07 | -0.18 | 1.25 | 1.14 | 1.25 | -0.04 | 0.05 | -0.02 | 0.889 | 0.683 | 89.99 | 12.4 |
| 13.5 | 0.24 | 0.42 | 0.63 | -0.10 | -0.11 | -0.16 | 1.08 | 1.15 | 1.24 | -0.01 | -0.02 | -0.07 | 0.912 | 0.634 | 86.80 | 10.8 |
| 14.0 | 0.45 | 0.56 | 0.62 | -0.11 | -0.04 | -0.08 | 1.06 | 1.13 | 1.27 | -0.03 | -0.04 | -0.07 | 0.955 | 0.605 | 85.86 | 9.0 |
| 14.5 | 0.54 | 0.58 | 0.59 | -0.09 | -0.07 | -0.08 | 1.07 | 1.19 | 1.14 | -0.08 | 0.02 | 0.01 | 0.958 | 0.593 | 87.10 | 8.5 |
| 15.0 | 0.62 | 0.65 | 0.69 | -0.08 | -0.03 | -0.05 | 1.08 | 1.19 | 1.20 | -0.07 | -0.07 | 0.00 | 0.996 | 0.581 | 88.29 | 7.9 |
| 15.5 | 0.62 | 0.56 | 0.67 | -0.03 | -0.01 | -0.09 | 1.11 | 1.20 | 1.12 | -0.11 | -0.01 | 0.01 | 0.979 | 0.584 | 91.78 | 8.1 |
| 16.0 | 0.63 | 0.55 | 0.70 | -0.01 | -0.03 | -0.09 | 1.08 | 1.12 | 1.01 | -0.09 | -0.03 | 0.02 | 0.966 | 0.554 | 89.77 | 7.4 |
| 16.5 | 0.65 | 0.61 | 0.82 | 0.06 | -0.01 | -0.07 | 1.08 | 1.10 | 1.04 | -0.09 | -0.04 | 0.01 | 0.993 | 0.539 | 90.14 | 6.9 |
| 17.0 | 0.71 | 0.64 | 0.79 | 0.02 | 0.01 | -0.08 | 1.13 | 1.12 | 1.11 | 0.01 | -0.01 | 0.04 | 1.011 | 0.554 | 95.48 | 7.1 |
| 17.5 | 0.73 | 0.65 | 0.84 | 0.02 | 0.01 | -0.15 | 1.12 | 1.05 | 1.11 | 0.00 | 0.00 | -0.02 | 1.016 | 0.539 | 95.61 | 6.9 |
| 18.0 | 0.67 | 0.71 | 0.84 | 0.01 | 0.01 | -0.09 | 1.12 | 1.02 | 1.09 | 0.02 | 0.00 | -0.05 | 1.011 | 0.533 | 97.23 | 6.6 |
| 18.5 | 0.68 | 0.73 | 0.82 | 0.00 | -0.02 | -0.10 | 1.15 | 1.02 | 1.12 | 0.04 | 0.02 | -0.03 | 1.017 | 0.539 | 101.14 | 6.8 |
| 19.0 | 0.69 | 0.73 | 0.81 | -0.04 | -0.05 | -0.09 | 1.07 | 1.03 | 1.12 | 0.02 | 0.00 | -0.07 | 1.013 | 0.530 | 102.06 | 6.6 |
| 19.5 | 0.64 | 0.79 | 0.84 | -0.04 | -0.05 | -0.06 | 1.15 | 1.10 | 1.16 | -0.01 | -0.02 | -0.07 | 1.031 | 0.553 | 109.27 | 7.0 |
| 20.0 | 0.68 | 0.82 | 0.83 | -0.01 | -0.03 | -0.02 | 1.08 | 1.13 | 1.15 | -0.05 | -0.03 | -0.06 | 1.033 | 0.541 | 109.64 | 6.7 |
| 20.5 | 0.69 | 0.82 | 0.87 | -0.01 | 0.00 | -0.04 | 1.10 | 1.21 | 1.18 | -0.01 | -0.02 | -0.05 | 1.049 | 0.556 | 115.60 | 7.0 |
| 21.0 | 0.75 | 0.81 | 1.01 | 0.01 | -0.02 | -0.10 | 1.20 | 1.28 | 1.35 | -0.01 | -0.05 | -0.06 | 1.095 | 0.583 | 124.06 | 7.5 |
| 21.5 | 0.69 | 0.69 | 0.79 | -0.06 | -0.02 | -0.08 | 1.31 | 1.45 | 1.67 | 0.03 | -0.03 | -0.11 | 1.088 | 0.677 | 147.56 | 9.7 |
| 22.0 | 0.62 | 0.56 | 0.38 | -0.04 | 0.06 | 0.04 | 1.57 | 1.56 | 1.77 | -0.01 | -0.04 | -0.19 | 1.056 | 0.772 | 172.05 | 12.4 |
| 22.5 | 0.32 | 0.33 | 0.06 | -0.08 | 0.04 | 0.10 | 1.37 | 1.43 | 1.37 | -0.08 | 0.02 | -0.07 | 0.907 | 0.766 | 174.61 | 14.3 |
| 23.0 | 0.20 | 0.30 | 0.29 | 0.10 | 0.03 | 0.07 | 1.34 | 1.52 | 1.23 | -0.12 | 0.04 | -0.01 | 0.909 | 0.750 | 174.84 | 13.6 |
| 23.5 | 0.10 | -0.02 | 0.15 | 0.03 | -0.01 | 0.13 | 1.08 | 1.34 | 1.28 | 0.01 | 0.04 | 0.07 | 0.810 | 0.761 | 181.30 | 16.1 |
| 24.0 | 0.19 | -0.18 | 0.02 | 0.01 | -0.07 | -0.10 | 1.25 | 1.27 | 1.33 | -0.03 | -0.03 | 0.04 | 0.803 | 0.799 | 194.24 | 17.6 |

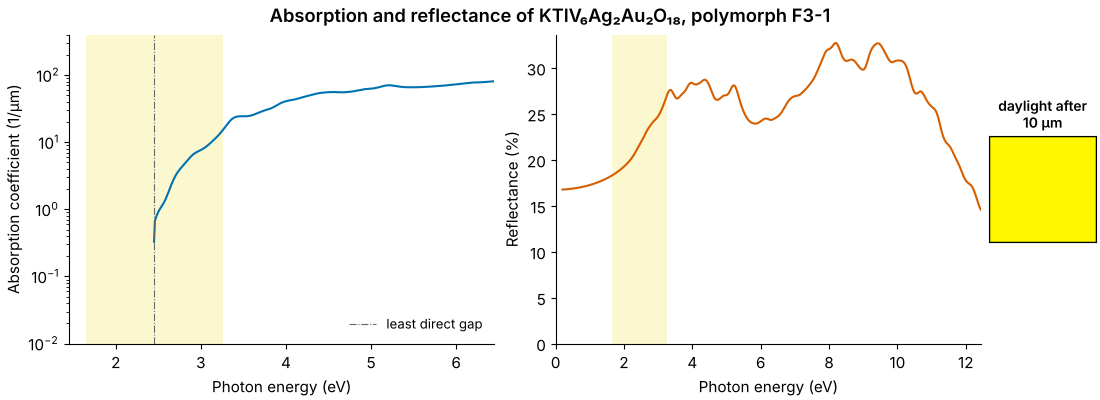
The absorption coefficient of the mean permittivity (left), and the reflectance face on as a mean over polarisations, smoothed by 0.05 eV (middle), moved up by 0.89 eV to HSE06's gap. Yellow marks the visible range. The square is the colour of daylight after 10 µm of the crystal, with no loss to reflection.

Daylight that has passed 10 µm of the crystal has the CIELAB coordinates L* 96, a* -16, b* 134, which is yellow. With no shift it has L* 0, a* 0, b* 0, which is black. Daylight and the eye are the CIE's standards, D65 and the observer of 1931.

These are the most prominent peaks of the mean ε₂ between bands below 12 eV, after smoothing by 0.1 eV. The shares are those of the transitions within 0.25 eV of each, by the shells on which they start and end.

| Energy (eV) | ε₂ | Largest shares |
| --- | --- | --- |
| 4.36 | 6.36 | O p → V d 28%, Ag d → V d 26% and Au d → V d 15% |
| 7.74 | 5.85 | O p → V d 36%, O p → O p 12% and Au d → V d 9% |

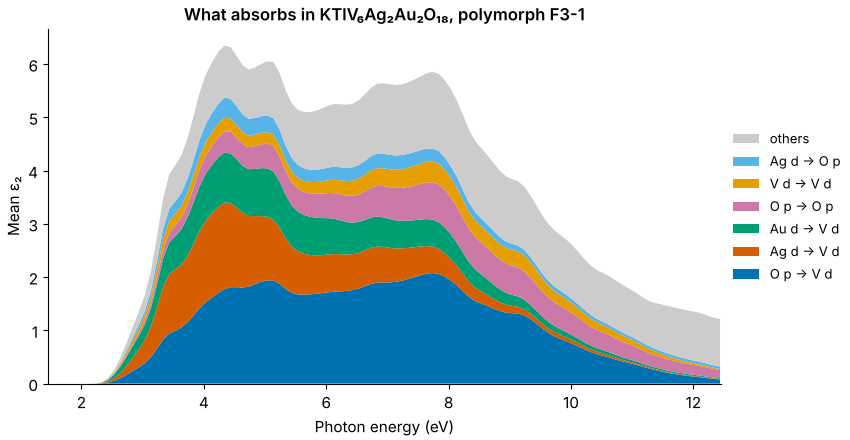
The mean ε₂, moved up by 0.89 eV to HSE06's gap, smoothed by 0.1 eV and split by the shells on which its transitions start and end. The shares are those at the coarser mesh's points, by the states' weights in the atoms' spheres.

#### Energy loss and films

A fast electron loses energy in proportion to −Im(1/ε), which peaks at a plasmon, where ε₁ passes through zero. A peak at which ε₁ stays far from zero comes from transitions between bands, and the main plasmon can lie above the range shown. Local fields, which are left out, move such peaks, and transitions above 30 eV count here only by their static part.

A free-standing film of thickness d passes the share |(1 − r²) e^(iδ) / (1 − r² e^(2iδ))|² of the light, with r = (√ε − 1)/(√ε + 1) and δ = 2π √ε d/λ. The table gives it in %, for the mean permittivity.

| Wavelength (nm) | 50 nm | 200 nm | 1000 nm |
| --- | --- | --- | --- |
| 193 | 1.4 | 0.0 | 0.0 |
| 248 | 3.0 | 0.0 | 0.0 |
| 355 | 18.9 | 0.4 | 0.0 |
| 405 | 36.5 | 11.1 | 0.0 |
| 486 | 40.3 | 42.1 | 16.4 |
| 589 | 45.9 | 63.9 | 71.8 |
| 656 | 49.6 | 47.1 | 62.9 |
| 1064 | 69.2 | 93.5 | 51.0 |
| 1550 | 82.0 | 53.9 | 89.9 |
| 2500 | 92.1 | 54.0 | 93.8 |

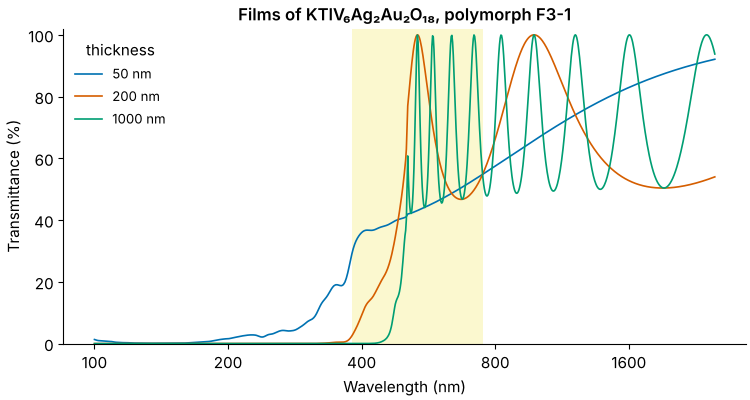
The transmittance of free-standing films of fine grains, with their interference fringes, moved up by 0.89 eV to HSE06's gap. Yellow marks the visible range.

#### Refractive index

Under the gap the principal indices are the roots of the tensor's eigenvalues, and the birefringence is the greatest less the least. The lattice's part, which lowers the index in the infrared, is left out.

| Wavelength (nm) | Least | Middle | Greatest | Mean | Birefringence |
| --- | --- | --- | --- | --- | --- |
| 589 | 2.484 | 2.614 | 2.680 | 2.593 | 0.196 |
| 656 | 2.437 | 2.556 | 2.626 | 2.540 | 0.189 |
| 1064 | 2.343 | 2.448 | 2.516 | 2.436 | 0.173 |
| 1550 | 2.318 | 2.420 | 2.487 | 2.408 | 0.169 |
| 2500 | 2.305 | 2.406 | 2.472 | 2.394 | 0.167 |
| 5000 | 2.299 | 2.399 | 2.465 | 2.388 | 0.166 |

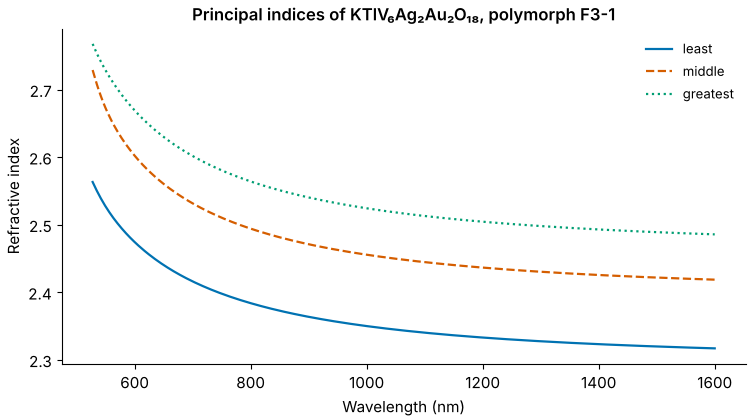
The three principal refractive indices where the crystal doesn't absorb by direct transitions, moved up by 0.89 eV to HSE06's gap. The lattice's part is left out.

Up to 1.84 eV the mean permittivity fits Sellmeier's form n² = 3.2293 + 2.4670 λ²/(λ² − 0.10107), with λ in µm, and misses by 3.5e-04 as a root mean square. From it come the group index, n − λ dn/dλ, and the dispersion of the group velocity, λ³/(2πc²) d²n/dλ². The lattice's part, which turns the dispersion negative in the infrared, is left out.

| Wavelength (nm) | Index | Group index | Dispersion (fs²/mm) |
| --- | --- | --- | --- |
| 1064 | 2.437 | 2.546 | 687 |
| 1550 | 2.409 | 2.456 | 407 |
| 2500 | 2.395 | 2.412 | 233 |

#### Excitons

The band structure's run gave the edges' curvatures along x, y and z, as inverse masses in units of the free electron's: 0.142, 0.094, 0.152 for holes and 0.052, 0.089, 0.131 for electrons. Their means are 0.129 and 0.091, so the reduced mass is μ = 1/(0.129 + 0.091) = 4.545. With the electronic permittivity ε = 5.70, the hydrogen model binds an exciton by 13.606 eV × μ/ε² = 1906 meV, at a radius of 0.529 Å × ε/μ = 0.7 Å. That radius is under 8 Å, the least at which the model is trusted here, so the number only says that the exciton is tightly bound.

#### As a solar absorber

A film of thickness d with a mirror behind it absorbs the share 1 − exp(−2αd) of each energy in the standard spectrum AM1.5G (ASTM G173, 1000 W/m²), which gives its short-circuit current J. Its dark current is taken as the emission of a perfect absorber with its gap of 2.4498 eV, without spin–orbit coupling, at 300 K: J₀ = 2πq (kT)³ (x² + 2x + 2) exp(−x)/(h³c²) = 1.76e-35 mA/cm², with q the electron's charge and x the gap over kT. So a weak edge lowers the current, and isn't allowed to raise the open-circuit voltage, V = kT ln(J/J₀ + 1)/q. The efficiency is the greatest power on the diode's curve, J × V × the fill factor, over the sunlight's. All the sunlight above the gap would give 6.8 mA/cm² and 13.5%, which is Shockley and Queisser's limit. Defects, reflection and transport are left out.

| Thickness (nm) | J (mA/cm²) | Share of the light above the gap (%) | V (V) | Fill factor | Efficiency (%) |
| --- | --- | --- | --- | --- | --- |
| 50 | 2.66 | 39 | 2.094 | 0.934 | 5.2 |
| 100 | 3.78 | 55 | 2.103 | 0.934 | 7.4 |
| 200 | 4.88 | 71 | 2.110 | 0.934 | 9.6 |
| 500 | 6.03 | 88 | 2.115 | 0.935 | 11.9 |
| 1000 | 6.55 | 96 | 2.117 | 0.935 | 13.0 |
| 2000 | 6.78 | 99 | 2.118 | 0.935 | 13.4 |
| 5000 | 6.83 | 100 | 2.119 | 0.935 | 13.5 |

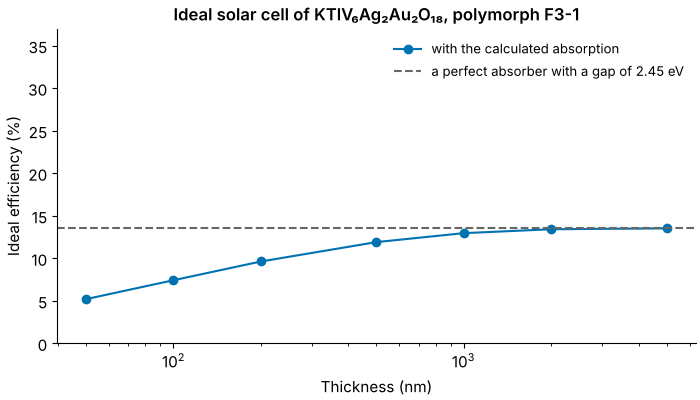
An ideal solar cell's efficiency against the film's thickness, with two passes of the light and a perfect absorber's dark current.

#### Error bars

Each value was found again from the coarser mesh's spectrum, and with the gap raised by its own error bar. Its error bar is the root of the sum of the two changes' squares. That covers the sampling of the Brillouin zone alone. The last column has each value with r²SCAN+rVV10's own gap, and so shows how much it hangs on the functional. Neither covers excitons, local fields or the lattice's motion.

|  | Finer mesh | Coarser mesh | Gap raised by its error bar | ± | With no shift |
| --- | --- | --- | --- | --- | --- |
| Mean electronic permittivity after the shift | 5.696 | 5.725 | 5.667 | 0.041 | 6.565 |
| Least principal permittivity | 5.277 | 5.328 | 5.252 | 0.057 | 6.052 |
| Greatest principal permittivity | 6.065 | 6.085 | 6.033 | 0.038 | 7.019 |
| Mean index at 589 nm | 2.5926 | 2.6033 | 2.5795 | 0.0169 | – |
| Birefringence at 589 nm without local fields | 0.1963 | 0.1933 | 0.1947 | 0.0035 | – |
| Energy at which absorption first reaches 1 per µm (eV) | 2.516 | 2.469 | 2.550 | 0.058 | 1.714 |
| Absorption 0.5 eV above the least direct gap (1/µm) | 7.11 | 7.65 | 7.21 | 0.55 | 4.88 |
| Absorption 1 eV above the least direct gap (1/µm) | 24.33 | 23.74 | 24.61 | 0.65 | 17.79 |
| Ideal solar efficiency of a 500 nm film (%) | 11.91 | 12.32 | 11.25 | 0.77 | 27.04 |
| Ideal solar efficiency of a 2 µm film (%) | 13.42 | 13.49 | 12.71 | 0.71 | 30.56 |
| Solar limit of a perfect absorber with the same gap (%) | 13.53 | 13.53 | 12.83 | 0.70 | 31.19 |
| Reflectance at 589 nm (%) | 19.64 | 19.79 | 19.46 | 0.23 | 25.38 |

The error bar of HSE06's gaps is the 0.0365 eV between its two meshes, and covers the mesh alone.

#### Limits

The shift rests on HSE06. Another hybrid can give another gap, which the error bars don't cover.

The exciton's radius is too small for the hydrogen model, so its binding is only a rough size.

Local fields differ between the axes, so they can change the birefringence by far more than its error bar here. A self-consistent response to a field includes them, and this spectrum doesn't.

Gaussians at a few k-points give the absorption just above the edge as separate bumps, and what they spill under the least direct gap is cut from ε₂ but kept in ε₁. So the onset and any thin film's efficiency are rough.



Further known sources of error: the limited number of empty bands.

## Carrier masses of KTlV6Ag2Au2O18 (F3-1)

The bands are VASP's, in r²SCAN, with a Hubbard U where the polymorph has one.

The values are those of state F3-1, which stands for the polymorph.

### The bands

The cell, in Å, is the one relaxed in r²SCAN+rVV10, with 60 atoms. Tensors below are in its Cartesian frame, directions in square brackets are the nearest short multiples of its vectors, within 8°, and k-points are fractions of its reciprocal vectors.

```
    8.4370     0.0339     0.0080
   -0.6792     9.8604     0.0417
   -1.8217    -4.0388     9.6769
```

The density was found in r²SCAN without spin–orbit coupling, in VASP, with plane waves to 500 eV on a 3×3×3 mesh. rVV10, which serves the forces, is left out.

VASP printed these iterations, with the energy, its change and the residuals:

```
       N       E                     dE             d eps       ncg     rms          rms(c)
DAV:   1    -0.928429080717E+03   -0.92843E+03   -0.13941E+01 16940   0.248E+01    0.109E+01
DAV:   2    -0.929006172224E+03   -0.57709E+00   -0.62480E+00 17330   0.316E+01    0.125E+01
DAV:   3    -0.927487460071E+03    0.15187E+01   -0.23219E+00 17320   0.217E+01    0.469E+00
DAV:   4    -0.927573202582E+03   -0.85743E-01   -0.57607E-01 18060   0.624E+00    0.243E+00
DAV:   5    -0.927527222731E+03    0.45980E-01   -0.21542E-01 17900   0.556E+00    0.848E-01
DAV:   6    -0.927523014780E+03    0.42080E-02   -0.41905E-02 17940   0.182E+00    0.330E-01
DAV:   7    -0.927523671468E+03   -0.65669E-03   -0.12290E-02 17420   0.777E-01    0.214E-01
DAV:   8    -0.927523784809E+03   -0.11334E-03   -0.35339E-03 16070   0.569E-01    0.151E-01
DAV:   9    -0.927523738991E+03    0.45817E-04   -0.68103E-04  9730   0.261E-01    0.614E-02
DAV:  10    -0.927523747733E+03   -0.87422E-05   -0.18972E-04  7410   0.157E-01    0.297E-02
DAV:  11    -0.927523746947E+03    0.78636E-06   -0.10573E-04  7280   0.130E-01
   1 F= -.92752375E+03 E0= -.92752375E+03  d E =-.649084E-66
```

Transport needs the bands' slopes within a few kT of each edge, which a uniform mesh smooths over where a valley is narrow. So the levels were found on a 6×6×4 mesh. No band bends sharply enough near an edge to need a finer spacing there. The mesh has 76 distinct k-points. 18 valence and 25 conduction bands come within 1.2 eV of the edges, and BoltzTraP2 fitted each by a Fourier series that reaches 101 Å in real space. The density, the levels and the fit took 8262 s on 60 CPUs (AMD EPYC).

These are the levels in eV that VASP returned at those k-points, beginning with the nearest to either edge. V1 is the highest valence level and C1 the lowest conduction level.

| k | V3 | V2 | V1 | C1 | C2 | C3 |
| --- | --- | --- | --- | --- | --- | --- |
| (0, 0.5, 0) | 3.0733 | 3.2946 | 3.5233 | 5.0759 | 5.2470 | 5.2572 |
| (0.167, 0.333, 0) | 3.0633 | 3.2713 | 3.5100 | 5.0811 | 5.2569 | 5.2732 |
| (0.167, 0.5, 0) | 3.0681 | 3.2683 | 3.5168 | 5.0831 | 5.2475 | 5.2751 |
| (0, 0.333, 0) | 3.0716 | 3.3006 | 3.5167 | 5.0821 | 5.2514 | 5.2804 |
| (0.167, 0.5, −0.25) | 3.1305 | 3.2804 | 3.5019 | 5.0827 | 5.2630 | 5.2978 |
| (0.167, 0.333, −0.25) | 3.1319 | 3.2802 | 3.4892 | 5.0867 | 5.2656 | 5.3184 |
| (0, 0.5, 0.25) | 3.1347 | 3.2873 | 3.5089 | 5.0877 | 5.2676 | 5.2908 |
| (0.167, 0.167, 0) | 3.0436 | 3.2865 | 3.4940 | 5.0893 | 5.2660 | 5.3133 |
| (0.333, 0.167, 0) | 3.0394 | 3.2415 | 3.4696 | 5.0897 | 5.2779 | 5.3123 |
| (0.167, −0.333, 0) | 3.0717 | 3.2782 | 3.5089 | 5.0939 | 5.2539 | 5.3069 |
| (0.333, 0.333, 0) | 3.0470 | 3.2234 | 3.4904 | 5.0902 | 5.2705 | 5.2887 |
| (0, 0.333, 0.25) | 3.1379 | 3.2882 | 3.5066 | 5.0938 | 5.2725 | 5.2899 |
| (0.5, 0, 0) | 3.0581 | 3.2410 | 3.4402 | 5.0926 | 5.2942 | 5.3416 |
| (0.333, 0.333, −0.25) | 3.1151 | 3.2456 | 3.4713 | 5.0935 | 5.2778 | 5.3198 |
| (0.167, 0.5, 0.25) | 3.1227 | 3.2582 | 3.5051 | 5.1091 | 5.2614 | 5.3164 |
| (0, 0.333, −0.25) | 3.1355 | 3.3000 | 3.5002 | 5.0937 | 5.2690 | 5.3246 |
| (0.167, −0.333, −0.25) | 3.1303 | 3.2846 | 3.4976 | 5.0937 | 5.2695 | 5.3082 |
| (0, 0.167, 0) | 3.0573 | 3.3131 | 3.5038 | 5.0938 | 5.2676 | 5.3272 |
| (0.5, 0.167, 0) | 3.0547 | 3.2283 | 3.4539 | 5.0954 | 5.2918 | 5.3269 |
| (0.333, 0.5, −0.25) | 3.1119 | 3.2490 | 3.4854 | 5.0955 | 5.2807 | 5.3071 |
| (0.333, 0, 0) | 3.0559 | 3.2589 | 3.4572 | 5.0958 | 5.2855 | 5.3414 |
| (0.167, 0.333, 0.25) | 3.1299 | 3.2504 | 3.5013 | 5.1097 | 5.2749 | 5.3017 |
| (0.333, 0.5, 0) | 3.0611 | 3.2203 | 3.4989 | 5.0979 | 5.2564 | 5.3021 |
| (0, 0, 0) | 3.0448 | 3.3192 | 3.4975 | 5.0992 | 5.2784 | 5.3525 |
| (0.167, 0, 0) | 3.0470 | 3.2984 | 3.4857 | 5.0992 | 5.2781 | 5.3485 |
| (0.167, −0.333, 0.25) | 3.1231 | 3.2864 | 3.4989 | 5.1125 | 5.2661 | 5.3473 |
| (0, 0.5, 0.5) | 3.1923 | 3.2828 | 3.4944 | 5.1008 | 5.2745 | 5.3339 |
| (0.167, 0.167, −0.25) | 3.1279 | 3.2874 | 3.4720 | 5.1008 | 5.2790 | 5.3492 |
| (0.333, 0.167, −0.25) | 3.1172 | 3.2534 | 3.4474 | 5.1016 | 5.2836 | 5.3432 |
| (0.5, 0.333, 0) | 3.0581 | 3.2076 | 3.4773 | 5.1016 | 5.2762 | 5.3129 |
| (0.167, −0.167, 0) | 3.0639 | 3.2934 | 3.4940 | 5.1017 | 5.2717 | 5.3449 |
| (0.333, −0.167, 0) | 3.0657 | 3.2533 | 3.4683 | 5.1031 | 5.2817 | 5.3481 |
| (0, 0.167, 0.25) | 3.1332 | 3.3054 | 3.4941 | 5.1064 | 5.2823 | 5.3222 |
| (0.333, −0.333, 0) | 3.0691 | 3.2335 | 3.4887 | 5.1048 | 5.2632 | 5.3261 |
| (0.5, 0.5, 0) | 3.0644 | 3.1979 | 3.4877 | 5.1052 | 5.2637 | 5.3121 |
| (0, 0.167, −0.25) | 3.1316 | 3.3160 | 3.4880 | 5.1055 | 5.2809 | 5.3595 |
| (0, 0.333, 0.5) | 3.1933 | 3.2921 | 3.4895 | 5.1066 | 5.2820 | 5.3344 |
| (0.333, −0.333, −0.25) | 3.1111 | 3.2539 | 3.4772 | 5.1068 | 5.2854 | 5.3189 |
| (0.167, 0.5, 0.5) | 3.1802 | 3.2789 | 3.4893 | 5.1081 | 5.2749 | 5.3416 |
| (0.167, 0.167, 0.25) | 3.1302 | 3.2743 | 3.4898 | 5.1133 | 5.2968 | 5.3140 |
| (0.5, 0.167, −0.25) | 3.1086 | 3.2537 | 3.4389 | 5.1089 | 5.3042 | 5.3421 |
| (0.167, −0.167, −0.25) | 3.1233 | 3.2920 | 3.4806 | 5.1091 | 5.2844 | 5.3376 |
| (0.5, 0.333, −0.25) | 3.0995 | 3.2380 | 3.4638 | 5.1101 | 5.2979 | 5.3253 |
| (0.333, 0.5, 0.25) | 3.1033 | 3.2309 | 3.4884 | 5.1249 | 5.2632 | 5.3341 |
| (0.167, −0.333, 0.5) | 3.1776 | 3.3001 | 3.4875 | 5.1112 | 5.2891 | 5.3375 |
| (0, 0, 0.25) | 3.1269 | 3.3204 | 3.4840 | 5.1120 | 5.2901 | 5.3586 |
| (0.167, 0, −0.25) | 3.1192 | 3.2946 | 3.4677 | 5.1122 | 5.2914 | 5.3584 |
| (0.333, 0, −0.25) | 3.1108 | 3.2620 | 3.4391 | 5.1125 | 5.2958 | 5.3466 |
| (0.5, 0, 0.25) | 3.1084 | 3.2543 | 3.4286 | 5.1129 | 5.3103 | 5.3374 |
| (0.167, −0.167, 0.25) | 3.1260 | 3.3100 | 3.4856 | 5.1164 | 5.2821 | 5.3710 |
| (0.5, 0.5, 0.25) | 3.0969 | 3.2279 | 3.4760 | 5.1155 | 5.2892 | 5.3154 |
| (0.333, −0.167, −0.25) | 3.1085 | 3.2591 | 3.4549 | 5.1159 | 5.2960 | 5.3339 |
| (0.167, 0.333, 0.5) | 3.1895 | 3.2672 | 3.4783 | 5.1164 | 5.2772 | 5.3458 |
| (0.167, 0, 0.25) | 3.1270 | 3.3052 | 3.4803 | 5.1167 | 5.2971 | 5.3549 |
| (0.333, 0, 0.25) | 3.1174 | 3.2720 | 3.4533 | 5.1174 | 5.3141 | 5.3477 |
| (0.333, 0.333, 0.25) | 3.1127 | 3.2198 | 3.4811 | 5.1238 | 5.2704 | 5.3284 |
| (0.333, −0.333, 0.25) | 3.1046 | 3.2589 | 3.4803 | 5.1224 | 5.2760 | 5.3509 |
| (0.5, 0.167, 0.25) | 3.1027 | 3.2378 | 3.4441 | 5.1188 | 5.3080 | 5.3182 |
| (0.333, −0.167, 0.25) | 3.1142 | 3.2808 | 3.4612 | 5.1190 | 5.2974 | 5.3635 |
| (0, 0.167, 0.5) | 3.1927 | 3.3117 | 3.4782 | 5.1193 | 5.3004 | 5.3344 |
| (0.333, 0.167, 0.25) | 3.1149 | 3.2398 | 3.4650 | 5.1196 | 5.2995 | 5.3303 |
| (0.333, 0.5, 0.5) | 3.1635 | 3.2642 | 3.4732 | 5.1198 | 5.2927 | 5.3476 |
| (0.5, 0.333, 0.25) | 3.1010 | 3.2267 | 3.4664 | 5.1204 | 5.2894 | 5.3164 |
| (0.333, −0.333, 0.5) | 3.1605 | 3.2818 | 3.4684 | 5.1226 | 5.3103 | 5.3431 |
| (0.167, −0.167, 0.5) | 3.1794 | 3.3138 | 3.4730 | 5.1232 | 5.3148 | 5.3303 |
| (0.5, 0.5, 0.5) | 3.1584 | 3.2542 | 3.4621 | 5.1248 | 5.3144 | 5.3440 |
| (0.333, 0.333, 0.5) | 3.1715 | 3.2524 | 3.4589 | 5.1256 | 5.2868 | 5.3499 |
| (0, 0, 0.5) | 3.1902 | 3.3221 | 3.4718 | 5.1265 | 5.3152 | 5.3311 |
| (0.5, 0.333, 0.5) | 3.1587 | 3.2585 | 3.4511 | 5.1273 | 5.3145 | 5.3424 |
| (0.167, 0.167, 0.5) | 3.1880 | 3.2818 | 3.4658 | 5.1284 | 5.2927 | 5.3510 |
| (0.333, −0.167, 0.5) | 3.1614 | 3.2922 | 3.4478 | 5.1308 | 5.3270 | 5.3381 |
| (0.167, 0, 0.5) | 3.1809 | 3.3058 | 3.4626 | 5.1320 | 5.3133 | 5.3452 |
| (0.5, 0.167, 0.5) | 3.1553 | 3.2706 | 3.4274 | 5.1326 | 5.3126 | 5.3441 |
| (0.333, 0.167, 0.5) | 3.1676 | 3.2640 | 3.4398 | 5.1344 | 5.2939 | 5.3544 |
| (0.5, 0, 0.5) | 3.1528 | 3.2763 | 3.4149 | 5.1355 | 5.3111 | 5.3468 |
| (0.333, 0, 0.5) | 3.1619 | 3.2838 | 3.4337 | 5.1369 | 5.3115 | 5.3523 |

BoltzTraP2 returned 3.5233 eV for the valence band's top and 5.0754 eV for the conduction band's bottom. Their difference is a gap of 1.552 eV, against 1.564 eV in the run that relaxed the cell, which had rVV10 and other settings. A semilocal gap is too narrow, and a hybrid functional widens it by mixing in exact exchange. In separate runs in our DFT code, the dielectric-dependent hybrid of r²SCAN made this state's gap 1.195 eV wider than r²SCAN did, so for transport the two sides were moved that much further apart. That matters only for carriers that heat excites across it, and leaves the masses as they are.

A series can swing between its points, so 24 further k-points beside the edges were calculated and kept out of the fit:

| k | V1 calculated | V1 fitted | C1 calculated | C1 fitted |
| --- | --- | --- | --- | --- |
| (−0.012, 0.321, 0.007) | 3.5159 | 3.5159 | 5.0835 | 5.0834 |
| (−0.009, 0.378, −0.039) | 3.5187 | 3.5186 | 5.0802 | 5.0802 |
| (0.032, 0.302, −0.024) | 3.5135 | 3.5135 | 5.0828 | 5.0828 |
| (0.059, 0.439, −0.102) | 3.5175 | 3.5175 | 5.0763 | 5.0762 |
| (−0.012, 0.488, 0.007) | 3.5232 | 3.5232 | 5.0761 | 5.0760 |
| (−0.009, −0.455, −0.039) | 3.5226 | 3.5226 | 5.0769 | 5.0768 |
| (0.032, 0.469, −0.024) | 3.5225 | 3.5225 | 5.0759 | 5.0758 |
| (0.059, −0.394, −0.102) | 3.5174 | 3.5176 | 5.0807 | 5.0806 |
| (−0.012, 0.488, 0.257) | 3.5083 | 3.5084 | 5.0873 | 5.0873 |
| (−0.009, −0.455, 0.211) | 3.5108 | 3.5108 | 5.0845 | 5.0844 |
| (0.032, 0.469, 0.226) | 3.5118 | 3.5118 | 5.0890 | 5.0890 |
| (0.059, −0.394, 0.148) | 3.5135 | 3.5133 | 5.0891 | 5.0891 |
| (0.155, 0.321, 0.007) | 3.5102 | 3.5103 | 5.0815 | 5.0816 |
| (0.158, 0.378, −0.039) | 3.5123 | 3.5124 | 5.0779 | 5.0779 |
| (0.199, 0.302, −0.024) | 3.5029 | 3.5030 | 5.0814 | 5.0814 |
| (0.226, 0.439, −0.102) | 3.5058 | 3.5060 | 5.0796 | 5.0795 |
| (0.155, 0.488, 0.007) | 3.5178 | 3.5178 | 5.0822 | 5.0822 |
| (0.158, −0.455, −0.039) | 3.5159 | 3.5161 | 5.0824 | 5.0823 |
| (0.199, 0.469, −0.024) | 3.5133 | 3.5134 | 5.0823 | 5.0824 |
| (0.226, −0.394, −0.102) | 3.5040 | 3.5044 | 5.0896 | 5.0896 |
| (0.155, 0.488, −0.243) | 3.5029 | 3.5030 | 5.0817 | 5.0816 |
| (0.158, −0.455, −0.289) | 3.5002 | 3.5002 | 5.0869 | 5.0870 |
| (0.199, 0.469, −0.274) | 3.4960 | 3.4959 | 5.0854 | 5.0855 |
| (0.226, −0.394, −0.352) | 3.4896 | 3.4891 | 5.0994 | 5.0997 |

Over all the bands, weighted by how near each level is to its edge, the root mean square miss is 0.7 meV. The series overshoots the calculated edges by 1 meV at most.

### Valleys and band edges

A valley is a minimum of a band's distance from the gap. Minima with a barrier of under 15 meV between them count as one valley, which is placed at a point of symmetry if it holds one, and its depth is that of its lowest point. These lie within 0.3 eV of their edge. Copies are those that symmetry makes, less any that are joined in that way, and more copies or bands hold more carriers at the same energy.

| Carriers | k | Depth (eV) | Copies | Bands |
| --- | --- | --- | --- | --- |
| holes | (0, 0.5, 0) | 0.000 | 1 | 1 |
| holes | (0, 0, 0.5) | 0.200 | 1 | 1 |
| electrons | (0, 0.5, 0) | 0.000 | 1 | 1 |
| electrons | (0, 0.5, 0) | 0.171 | 1 | 2 |
| electrons | (0, 0.5, 0) | 0.283 | 1 | 1 |

The highest valence band is 0.11 eV wide among the calculated points, and the lowest conduction band 0.06 eV.

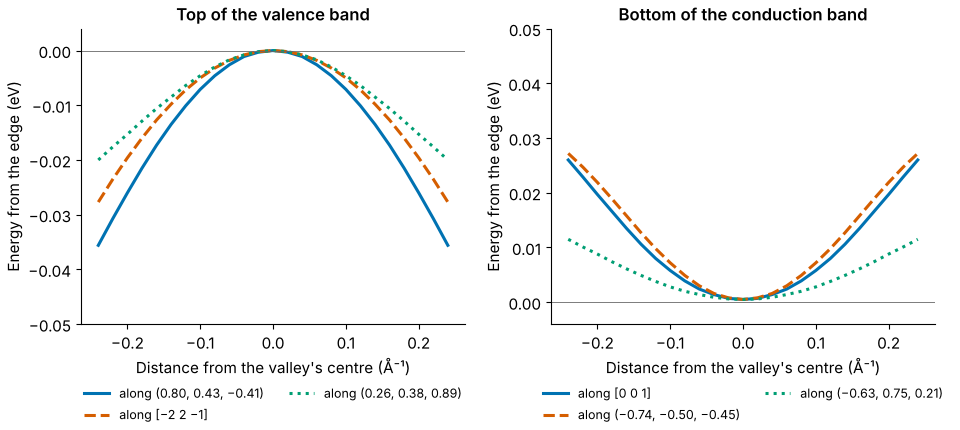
The interpolated bands of KTlV6Ag2Au2O18 (F3-1) near each edge, in r²SCAN, along the three principal axes of that side's conductivity. Thick lines are the band at the edge, and thin ones any of the next three that come into view. The two panels have their own scales.

The band at the holes' edge, in eV from that edge, through k = (0, 0.5, 0):

| Distance (Å⁻¹) | Along (0.80, 0.43, −0.41) | Along [−2 2 −1] | Along (0.26, 0.38, 0.89) |
| --- | --- | --- | --- |
| −0.24 | −0.0356 | −0.0277 | −0.0200 |
| −0.22 | −0.0307 | −0.0235 | −0.0176 |
| −0.20 | −0.0260 | −0.0196 | −0.0153 |
| −0.18 | −0.0215 | −0.0160 | −0.0129 |
| −0.16 | −0.0173 | −0.0127 | −0.0106 |
| −0.14 | −0.0135 | −0.0098 | −0.0085 |
| −0.12 | −0.0101 | −0.0072 | −0.0064 |
| −0.10 | −0.0071 | −0.0050 | −0.0046 |
| −0.08 | −0.0046 | −0.0032 | −0.0030 |
| −0.06 | −0.0026 | −0.0018 | −0.0017 |
| −0.04 | −0.0011 | −0.0008 | −0.0008 |
| −0.02 | −0.0003 | −0.0002 | −0.0002 |
| 0.00 | 0.0000 | 0.0000 | 0.0000 |
| 0.02 | −0.0003 | −0.0002 | −0.0002 |
| 0.04 | −0.0011 | −0.0008 | −0.0008 |
| 0.06 | −0.0026 | −0.0018 | −0.0017 |
| 0.08 | −0.0046 | −0.0032 | −0.0030 |
| 0.10 | −0.0071 | −0.0050 | −0.0046 |
| 0.12 | −0.0101 | −0.0072 | −0.0064 |
| 0.14 | −0.0135 | −0.0098 | −0.0085 |
| 0.16 | −0.0173 | −0.0127 | −0.0106 |
| 0.18 | −0.0215 | −0.0160 | −0.0129 |
| 0.20 | −0.0260 | −0.0196 | −0.0153 |
| 0.22 | −0.0307 | −0.0235 | −0.0176 |
| 0.24 | −0.0356 | −0.0277 | −0.0200 |

Its rise is its mean move away from the gap at ±0.04 Å⁻¹, and a parabola has m/mₑ = 3.81 eV Å² × k² over that rise. These masses are the fitted series' at this one point, and the next section's average over all the warm carriers.

| Along | Rise (meV) | Mass (mₑ) |
| --- | --- | --- |
| (0.80, 0.43, −0.41) | 1.10 | 5.5 |
| [−2 2 −1] | 0.80 | 7.6 |
| (0.26, 0.38, 0.89) | 0.80 | 7.6 |

The band at the electrons' edge, in eV from that edge, through k = (0, 0.5, 0):

| Distance (Å⁻¹) | Along [0 0 1] | Along (−0.74, −0.50, −0.45) | Along (−0.63, 0.75, 0.21) |
| --- | --- | --- | --- |
| −0.24 | 0.0260 | 0.0272 | 0.0115 |
| −0.22 | 0.0229 | 0.0247 | 0.0101 |
| −0.20 | 0.0197 | 0.0219 | 0.0088 |
| −0.18 | 0.0166 | 0.0189 | 0.0074 |
| −0.16 | 0.0135 | 0.0158 | 0.0061 |
| −0.14 | 0.0106 | 0.0127 | 0.0049 |
| −0.12 | 0.0080 | 0.0098 | 0.0038 |
| −0.10 | 0.0058 | 0.0072 | 0.0028 |
| −0.08 | 0.0039 | 0.0049 | 0.0020 |
| −0.06 | 0.0024 | 0.0030 | 0.0014 |
| −0.04 | 0.0014 | 0.0016 | 0.0009 |
| −0.02 | 0.0007 | 0.0008 | 0.0006 |
| 0.00 | 0.0005 | 0.0005 | 0.0005 |
| 0.02 | 0.0007 | 0.0008 | 0.0006 |
| 0.04 | 0.0014 | 0.0016 | 0.0009 |
| 0.06 | 0.0024 | 0.0030 | 0.0014 |
| 0.08 | 0.0039 | 0.0049 | 0.0020 |
| 0.10 | 0.0058 | 0.0072 | 0.0028 |
| 0.12 | 0.0080 | 0.0098 | 0.0038 |
| 0.14 | 0.0106 | 0.0127 | 0.0049 |
| 0.16 | 0.0135 | 0.0158 | 0.0061 |
| 0.18 | 0.0166 | 0.0189 | 0.0074 |
| 0.20 | 0.0197 | 0.0219 | 0.0088 |
| 0.22 | 0.0229 | 0.0247 | 0.0101 |
| 0.24 | 0.0260 | 0.0272 | 0.0115 |

Its rises and masses are found in the same way. A rise that is smaller than the fit's miss gives only a rough mass.

| Along | Rise (meV) | Mass (mₑ) |
| --- | --- | --- |
| [0 0 1] | 0.90 | 6.8 |
| (−0.74, −0.50, −0.45) | 1.10 | 5.5 |
| (−0.63, 0.75, 0.21) | 0.40 | 15 |

### Effective masses

The mass that counts for conduction averages over every valley and band that the carriers occupy. With one time τ between collisions, σ = ne²τ/m, so the calculated σ/τ and n give the tensor 1/m without any knowledge of τ.

For holes at 300 K, BoltzTraP2 returned these densities and conductivities, with σ/τ in 10¹⁶ S/(m s):

| Fermi level into the band (eV) | Holes per cm³ | xx | xy | xz | yy | yz | zz |
| --- | --- | --- | --- | --- | --- | --- | --- |
| −0.280 | 1.13×10¹⁶ | 0.0024 | 0.0000 | −0.0004 | 0.0021 | −0.0004 | 0.0014 |
| −0.260 | 2.46×10¹⁶ | 0.0051 | 0.0001 | −0.0008 | 0.0045 | −0.0010 | 0.0030 |
| −0.240 | 5.33×10¹⁶ | 0.0111 | 0.0001 | −0.0018 | 0.0099 | −0.0021 | 0.0064 |
| −0.220 | 1.15×10¹⁷ | 0.0241 | 0.0002 | −0.0039 | 0.0214 | −0.0045 | 0.0139 |
| −0.200 | 2.50×10¹⁷ | 0.0522 | 0.0005 | −0.0085 | 0.0463 | −0.0098 | 0.0301 |
| −0.180 | 5.42×10¹⁷ | 0.1130 | 0.0011 | −0.0184 | 0.1003 | −0.0213 | 0.0652 |
| −0.160 | 1.18×10¹⁸ | 0.2448 | 0.0025 | −0.0399 | 0.2174 | −0.0461 | 0.1413 |
| −0.140 | 2.54×10¹⁸ | 0.5300 | 0.0054 | −0.0862 | 0.4705 | −0.0999 | 0.3058 |
| −0.120 | 5.51×10¹⁸ | 1.1457 | 0.0116 | −0.1862 | 1.0169 | −0.2158 | 0.6605 |
| −0.100 | 1.19×10¹⁹ | 2.4684 | 0.0248 | −0.4000 | 2.1904 | −0.4646 | 1.4207 |
| −0.080 | 2.55×10¹⁹ | 5.2813 | 0.0522 | −0.8510 | 4.6838 | −0.9923 | 3.0290 |
| −0.060 | 5.43×10¹⁹ | 11.1358 | 0.1067 | −1.7729 | 9.8649 | −2.0849 | 6.3400 |

Between those rows, the 1.0×10¹⁷ holes per cm³ of a net doping of 10¹⁷ have this σ/τ, in the same unit:

```
    0.020840     0.000212    -0.003394
    0.000212     0.018504    -0.003928
   -0.003394    -0.003928     0.012032
```

Dividing by ne²/mₑ = 0.2818, also in that unit, gives 1/m in 1/mₑ:

```
    0.07396     0.00075    -0.01205
    0.00075     0.06566    -0.01394
   -0.01205    -0.01394     0.04270
```

Its principal masses are 12 along (0.80, 0.43, −0.41), 15 along [−2 2 −1] and over 30 along (0.26, 0.38, 0.89). The conductivity mass of grains side by side is their harmonic mean, 16.5 mₑ. The Fermi level lies 0.224 eV from the edge, inside the gap, where one parabolic band of free electrons would hold 4.38×10¹⁵ per cm³. The density-of-states mass is therefore (1.00×10¹⁷/4.38×10¹⁵)^(2/3) = 8.05 mₑ.

With four different tenths of the k-points left out of the fit, though never the two at the edges, the conductivity mass is 16.46, 16.50, 16.45 and 16.47. Its largest change, 0.044 mₑ, is taken as the error from the sampling.

For electrons at 300 K, BoltzTraP2 returned these densities and conductivities, with σ/τ in 10¹⁶ S/(m s):

| Fermi level into the band (eV) | Electrons per cm³ | xx | xy | xz | yy | yz | zz |
| --- | --- | --- | --- | --- | --- | --- | --- |
| −0.287 | 1.21×10¹⁶ | 0.0010 | 0.0004 | −0.0002 | 0.0011 | −0.0006 | 0.0022 |
| −0.267 | 2.62×10¹⁶ | 0.0021 | 0.0008 | −0.0005 | 0.0024 | −0.0014 | 0.0048 |
| −0.247 | 5.68×10¹⁶ | 0.0046 | 0.0018 | −0.0012 | 0.0051 | −0.0030 | 0.0104 |
| −0.227 | 1.23×10¹⁷ | 0.0099 | 0.0039 | −0.0025 | 0.0111 | −0.0066 | 0.0225 |
| −0.207 | 2.67×10¹⁷ | 0.0214 | 0.0084 | −0.0055 | 0.0241 | −0.0143 | 0.0487 |
| −0.187 | 5.78×10¹⁷ | 0.0463 | 0.0182 | −0.0118 | 0.0521 | −0.0310 | 0.1055 |
| −0.167 | 1.25×10¹⁸ | 0.1004 | 0.0394 | −0.0256 | 0.1129 | −0.0672 | 0.2286 |
| −0.147 | 2.71×10¹⁸ | 0.2173 | 0.0853 | −0.0555 | 0.2444 | −0.1455 | 0.4948 |
| −0.127 | 5.87×10¹⁸ | 0.4696 | 0.1843 | −0.1202 | 0.5281 | −0.3144 | 1.0694 |
| −0.107 | 1.27×10¹⁹ | 1.0112 | 0.3967 | −0.2601 | 1.1364 | −0.6775 | 2.3035 |
| −0.087 | 2.73×10¹⁹ | 2.1607 | 0.8474 | −0.5614 | 2.4251 | −1.4494 | 4.9263 |
| −0.067 | 5.82×10¹⁹ | 4.5428 | 1.7801 | −1.2049 | 5.0853 | −3.0556 | 10.3758 |

Between those rows, the 1.0×10¹⁷ electrons per cm³ of a net doping of 10¹⁷ have this σ/τ, in the same unit:

```
    0.008013     0.003145    -0.002044
    0.003145     0.009014    -0.005364
   -0.002044    -0.005364     0.018241
```

Dividing by ne²/mₑ = 0.2818, also in that unit, gives 1/m in 1/mₑ:

```
    0.02844     0.01116    -0.00725
    0.01116     0.03199    -0.01904
   -0.00725    -0.01904     0.06473
```

Its principal masses are 13 along [0 0 1], over 30 along (0.74, 0.50, 0.45) and over 30 along (−0.63, 0.75, 0.21). The conductivity mass of grains side by side is their harmonic mean, 24.0 mₑ. The Fermi level lies 0.232 eV from the edge, inside the gap, where one parabolic band of free electrons would hold 3.12×10¹⁵ per cm³. The density-of-states mass is therefore (1.00×10¹⁷/3.12×10¹⁵)^(2/3) = 10.1 mₑ.

With four different tenths of the k-points left out of the fit, though never the two at the edges, the conductivity mass is 24.10, 23.99, 24.12 and 24.07. Its largest change, 0.15 mₑ, is taken as the error from the sampling. BoltzTraP2's four fits and sums, for both carriers, took 21 s on 4 CPUs (Intel Xeon).

Hotter carriers reach further from the edge, where a band is no longer a parabola and other valleys begin:

| Carriers | T (K) | Lightest | Middle | Heaviest | Conductivity mass | Density-of-states mass |
| --- | --- | --- | --- | --- | --- | --- |
| holes | 300 | 12.4 | 14.6 | over 30 | 16.5 | 8.05 |
| holes | 600 | 21.4 | 24.6 | over 30 | 28.4 | 6.31 |
| holes | 900 | 28.9 | over 30 | over 30 | over 30 | 5.18 |
| electrons | 300 | 13.1 | over 30 | over 30 | 24.0 | 10.1 |
| electrons | 600 | 24.4 | over 30 | over 30 | over 30 | 7.42 |
| electrons | 900 | over 30 | over 30 | over 30 | over 30 | 6.18 |

### The undoped crystal

A band holds carriers as N = 2(m kT/2πħ²)^(3/2) levels at its edge would, with m the density-of-states mass above. Heat then excites nᵢ = √(N_c N_v) exp(−E_g/2kT) of each kind. The gap is 1.552 + 1.195 = 2.747 eV, with the correction from the dielectric-dependent hybrid of r²SCAN, and is kept at its value for atoms at rest. Hybrids differ in how much exact exchange they mix in, and so in the gap. In the calculation of this polymorph's optics, HSE06 widens it by 2.450 − 1.564 = 0.886 eV. That would multiply nᵢ at 300 K by exp((1.195 − 0.886) eV/2kT), which is about 390, and shows how uncertain nᵢ is.

| T (K) | N_c (per cm³) | N_v (per cm³) | E_g/2kT | nᵢ (per cm³) | Fermi level above the valence top (eV) |
| --- | --- | --- | --- | --- | --- |
| 300 | 8.05×10²⁰ | 5.73×10²⁰ | 53.13 | 0.00572 | 1.369 |
| 600 | 1.43×10²¹ | 1.13×10²¹ | 26.57 | 3.69×10⁹ | 1.367 |
| 900 | 2.00×10²¹ | 1.54×10²¹ | 17.71 | 3.57×10¹³ | 1.363 |

### Limits

A mass's error bar is its largest change when a tenth of the k-points is left out of the fit. That covers the sampling alone, and not the functional or the model. Spin–orbit coupling is left out of F3-1, though heavy elements make up much of a band edge in the run that relaxed the cell, so that side's mass is uncertain. No Boltzmann mobility is given for holes. The holes' conductivity mass is over 3 electron masses, so they would go only about an atomic spacing between collisions, and band transport doesn't describe them. No Boltzmann mobility is given for electrons. The electrons' conductivity mass is over 3 electron masses, so they would go only about an atomic spacing between collisions, and band transport doesn't describe them. Whether the crystal can be doped is a question for its defects.
